# Simulated properties of LiAgH2O2, polymorph F2

The nominal charges in LiAgH2O2 are Li +1, Ag +1, H +1 and O -2. A structure search gave the polymorphs and their orderings their names. “The learned potential” is the interatomic potential of that search. These logs supplement a report on the compound, whose other calculations supply the inputs that aren't derived here.

F2-1, one ordering of polymorph F2, as relaxed in r²SCAN+rVV10 with no U, in fractional coordinates:
P1; a 3.125, b 11.189, c 13.645, α 97.5, β 90.8, γ 93.6
Li 0.315 0.607 0.470
Li 0.798 0.437 0.083
Li 0.714 0.103 0.468
Li 0.273 0.934 0.084
Li 0.851 0.607 0.968
Li 0.223 0.433 0.582
Li 0.226 0.102 0.969
Li 0.773 0.937 0.583
Ag 0.289 0.405 0.281
Ag 0.282 0.135 0.269
Ag 0.709 0.901 0.282
Ag 0.864 0.639 0.272
Ag 0.762 0.404 0.781
Ag 0.780 0.135 0.770
Ag 0.218 0.903 0.782
Ag 0.312 0.637 0.771
H 0.796 0.763 0.435
H 0.224 0.630 0.111
H 0.235 0.259 0.433
H 0.349 0.904 0.444
H 0.632 0.416 0.446
H 0.790 0.778 0.118
H 0.659 0.129 0.109
H 0.286 0.280 0.116
H 0.330 0.763 0.935
H 0.912 0.621 0.610
H 0.749 0.259 0.934
H 0.860 0.902 0.944
H 0.156 0.415 0.941
H 0.269 0.781 0.618
H 0.142 0.133 0.608
H 0.721 0.277 0.617
O 0.830 0.676 0.425
O 0.756 0.865 0.128
O 0.354 0.110 0.115
O 0.226 0.171 0.423
O 0.282 0.367 0.127
O 0.332 0.431 0.437
O 0.917 0.613 0.116
O 0.651 0.927 0.437
O 0.370 0.676 0.924
O 0.260 0.869 0.629
O 0.840 0.112 0.614
O 0.737 0.171 0.923
O 0.706 0.364 0.627
O 0.855 0.431 0.936
O 0.214 0.608 0.615
O 0.161 0.926 0.938
Li has 4 O at 1.86–2.02 Å; Ag has 2 O at 2.09–2.12 Å; H has 1 O at 0.97 Å.
By those neighbours, the Li polyhedra share corners and edges with one another and form chains; no two Ag share an anion; no two H share an anion. All the bonds between cations and anions together form sheets.

F2-2, an ordering of polymorph F2, as relaxed in r²SCAN+rVV10 with no U, in fractional coordinates:
P1; a 3.117, b 11.159, c 13.646, α 97.5, β 90.6, γ 94.0
Li 0.797 0.562 0.424
Li 0.168 0.889 0.538
Li 0.262 0.562 0.922
Li 0.732 0.890 0.038
Li 0.165 0.057 0.422
Li 0.726 0.386 0.537
Li 0.725 0.059 0.923
Li 0.250 0.393 0.038
Ag 0.338 0.595 0.224
Ag 0.762 0.593 0.724
Ag 0.158 0.855 0.235
Ag 0.639 0.857 0.736
Ag 0.745 0.090 0.224
Ag 0.202 0.091 0.725
Ag 0.757 0.360 0.235
Ag 0.190 0.359 0.736
H 0.669 0.733 0.571
H 0.748 0.719 0.889
H 0.249 0.733 0.072
H 0.265 0.717 0.389
H 0.791 0.857 0.396
H 0.678 0.587 0.060
H 0.379 0.566 0.563
H 0.310 0.863 0.901
H 0.198 0.231 0.572
H 0.234 0.217 0.890
H 0.742 0.234 0.071
H 0.697 0.214 0.388
H 0.121 0.371 0.398
H 0.138 0.085 0.065
H 0.812 0.072 0.565
H 0.835 0.368 0.898
O 0.315 0.632 0.378
O 0.212 0.820 0.082
O 0.614 0.883 0.892
O 0.784 0.632 0.878
O 0.652 0.821 0.583
O 0.688 0.562 0.569
O 0.095 0.880 0.391
O 0.373 0.568 0.068
O 0.677 0.125 0.377
O 0.729 0.322 0.082
O 0.141 0.386 0.891
O 0.246 0.130 0.879
O 0.215 0.320 0.582
O 0.119 0.064 0.570
O 0.820 0.385 0.391
O 0.832 0.066 0.069
Li has 4 O at 1.86–2.01 Å; Ag has 2 O at 2.08–2.12 Å; H has 1 O at 0.97–0.98 Å.
By those neighbours, the Li polyhedra share corners and edges with one another and form chains; no two Ag share an anion; no two H share an anion. All the bonds between cations and anions together form sheets.

A calculation below may use another cell or other axes, or relax the structure again.

## Thermal expansion and heat capacity of polymorph F2

The phonons here are calculated in the learned interatomic potential that was used for the structure search.

A harmonic crystal doesn't expand. A real one does because its frequencies change with strain, so that straining it can lower the phonons' free energy at the cost of some elastic energy. Two routes are taken. The first expands to first order about the static structure, which gives every direction. The second finds the least of the free energy over several volumes, which also gives the bulk modulus against temperature, but it keeps the static shape of the cell at each volume. Neither includes the change of frequency that the phonons' own amplitudes bring.

Polymorph F2 is an ensemble of orderings. The values are for ordering F2-1 (P1, 48 atoms) and ordering F2-2 (P1, 48 atoms), which stand for 73% and 27% of its weight at 300 K, each for itself and for any uncalculated orderings that are assigned to it. Its values are their averages with those weights, scaled to add up to one, at every temperature, and a spread is their weighted standard deviation. Each is a periodic ordering, so disorder within a crystal isn't included.

### Ordering F2-1

The ordering (P1, 48 atoms) was taken from DFT and relaxed again in the learned potential, since phonons need a structure at rest in the forces that are used. Its volume went from 9.833 to 9.994 Å³ per atom, a change of 1.6%, and the furthest that an atom moved within the cell was 0.095 Å. The conventional cell is then a = 3.151, b = 11.325 and c = 13.566 Å, with α = 97.4°, β = 90.5° and γ = 91.9°.

The force constants come from moving each of the 48 atoms of the primitive cell by ±0.02 Å along three axes, in a supercell of 576 atoms. On a mesh of 18×4×4 wave vectors, which avoids Γ, the frequencies reach 112.26 THz and average 23.62 THz. The lowest is 0.25 THz, so none is imaginary.

The mesh's modes are spread as follows, per atom of the crystal. Each mode is divided among the elements by their shares of its kinetic energy.

| Frequency (THz) | All | H | Li | O | Ag |
| --- | --- | --- | --- | --- | --- |
| 0.00 to 3.74 | 0.5466 | 0.0059 | 0.0124 | 0.0852 | 0.4431 |
| 3.74 to 7.48 | 0.4119 | 0.0280 | 0.0522 | 0.3121 | 0.0196 |
| 7.48 to 11.23 | 0.3163 | 0.0138 | 0.0992 | 0.1998 | 0.0035 |
| 11.23 to 14.97 | 0.3788 | 0.0167 | 0.1166 | 0.2258 | 0.0196 |
| 14.97 to 18.71 | 0.4298 | 0.1045 | 0.1838 | 0.1281 | 0.0135 |
| 18.71 to 22.45 | 0.0856 | 0.0499 | 0.0268 | 0.0087 | 0.0002 |
| 22.45 to 26.20 | 0.1458 | 0.1364 | 0.0038 | 0.0056 | 0.0001 |
| 26.20 to 29.94 | 0.2707 | 0.2548 | 0.0043 | 0.0112 | 0.0003 |
| 29.94 to 33.68 | 0.0812 | 0.0761 | 0.0009 | 0.0041 | 0.0001 |
| 108.53 to 112.27 | 0.3333 | 0.3138 | 0.0000 | 0.0195 | 0.0000 |

#### Heat capacity and entropy

With x = hν/kT, a mode adds k·x²eˣ/(eˣ − 1)² to the heat capacity, k[x/(eˣ − 1) − ln(1 − e⁻ˣ)] to the entropy, and hν/2 + kT ln(1 − e⁻ˣ) to the free energy. These are averaged over the mesh, and given per atom. The mean square frequency is 1573.69 THz², which corresponds to a Debye temperature of (h/k)·√(5⟨ν²⟩/3) = 2458 K.

| T (K) | Free energy (meV) | Energy (meV) | Entropy (k) | Cv (k) | Cv (J/(g K)) |
| --- | --- | --- | --- | --- | --- |
| 0 | 146.53 | 146.53 | 0.0000 | 0.0000 | 0.0000 |
| 30 | 146.45 | 146.72 | 0.1027 | 0.2302 | 0.0772 |
| 40 | 146.33 | 146.97 | 0.1851 | 0.3450 | 0.1156 |
| 50 | 146.13 | 147.31 | 0.2730 | 0.4449 | 0.1491 |
| 75 | 145.31 | 148.50 | 0.4947 | 0.6557 | 0.2198 |
| 100 | 144.01 | 150.12 | 0.7089 | 0.8397 | 0.2815 |
| 125 | 142.26 | 152.11 | 0.9148 | 1.0109 | 0.3389 |
| 150 | 140.07 | 154.46 | 1.1135 | 1.1711 | 0.3926 |
| 200 | 134.45 | 160.14 | 1.4903 | 1.4528 | 0.4870 |
| 250 | 127.27 | 166.91 | 1.8399 | 1.6812 | 0.5636 |
| 300 | 118.64 | 174.56 | 2.1631 | 1.8624 | 0.6243 |
| 350 | 108.66 | 182.90 | 2.4614 | 2.0048 | 0.6720 |
| 400 | 97.46 | 191.79 | 2.7367 | 2.1167 | 0.7096 |
| 450 | 85.11 | 201.11 | 2.9913 | 2.2052 | 0.7392 |
| 500 | 71.71 | 210.77 | 3.2274 | 2.2759 | 0.7629 |
| 600 | 42.02 | 230.86 | 3.6522 | 2.3805 | 0.7980 |
| 700 | 8.91 | 251.71 | 4.0251 | 2.4546 | 0.8228 |
| 800 | −27.23 | 273.11 | 4.3567 | 2.5115 | 0.8419 |
| 900 | −66.08 | 294.96 | 4.6553 | 2.5581 | 0.8575 |
| 1000 | −107.38 | 317.18 | 4.9269 | 2.5982 | 0.8709 |

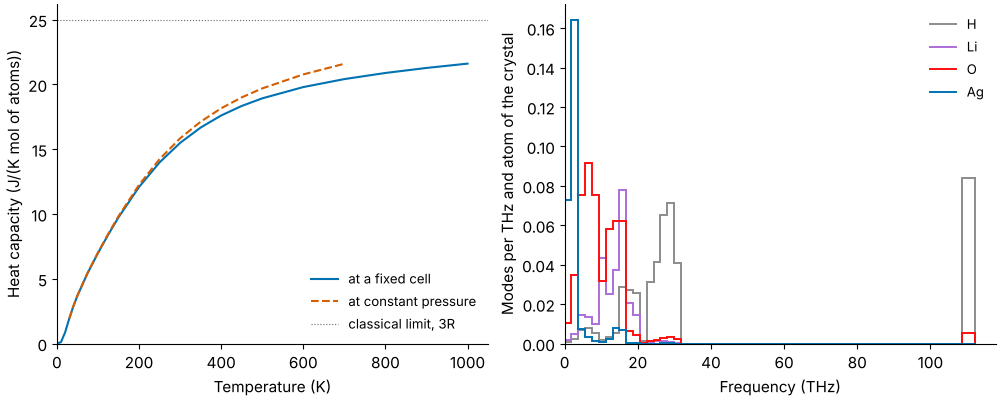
The lattice's heat capacity in ordering F2-1 (left), and the density of the phonons from which it comes, divided among the elements by their shares of each mode's kinetic energy (right). The curve at constant pressure ends before the strain from warming passes 1.7% in the mean or 3% in one direction.

#### Stiffness

The cell was strained by ±0.6% in each of the six Voigt directions, with shears as engineering strains, and its atoms were relaxed each time. x, y and z are the Cartesian axes in which the conventional cell's unit vectors are a = (1.000, 0.000, 0.000), b = (−0.033, 0.999, 0.000), c = (−0.010, −0.129, 0.992). Stresses are in GPa, and positive in tension.

| Strain | xx | yy | zz | yz | xz | xy | Energy (meV/atom) | Largest shift (Å) |
| --- | --- | --- | --- | --- | --- | --- | --- | --- |
| +xx | 0.328 | 0.099 | 0.137 | −0.030 | −0.003 | −0.005 | 0.062 | 0.010 |
| −xx | −0.353 | −0.104 | −0.146 | 0.032 | 0.004 | 0.005 | 0.065 | 0.009 |
| +yy | 0.097 | 0.370 | 0.119 | −0.001 | −0.001 | −0.018 | 0.070 | 0.011 |
| −yy | −0.106 | −0.398 | −0.125 | 0.001 | 0.001 | 0.020 | 0.074 | 0.012 |
| +zz | 0.136 | 0.118 | 0.700 | −0.007 | −0.011 | 0.000 | 0.133 | 0.023 |
| −zz | −0.149 | −0.130 | −0.742 | 0.003 | 0.013 | 0.000 | 0.137 | 0.023 |
| +yz | −0.031 | −0.002 | −0.006 | 0.083 | −0.004 | −0.001 | 0.016 | 0.005 |
| −yz | 0.030 | 0.001 | 0.008 | −0.082 | 0.004 | 0.000 | 0.016 | 0.005 |
| +xz | −0.005 | −0.001 | −0.014 | −0.003 | 0.059 | −0.009 | 0.012 | 0.008 |
| −xz | 0.002 | 0.001 | 0.010 | 0.004 | −0.059 | 0.009 | 0.012 | 0.008 |
| +xy | −0.005 | −0.019 | 0.000 | 0.000 | −0.009 | 0.032 | 0.007 | 0.011 |
| −xy | 0.005 | 0.020 | 0.000 | 0.001 | 0.009 | −0.033 | 0.007 | 0.011 |

Each column of the stiffness is the difference between two such stresses over 0.012. So C₁₁ = (0.328 − (−0.353))/0.012 = 56.7 GPa. Making the matrix symmetric and giving it the relaxed structure's symmetry changes no entry by more than 0.2 GPa.

| C (GPa) | xx | yy | zz | yz | xz | xy |
| --- | --- | --- | --- | --- | --- | --- |
| xx | 56.7 | 16.9 | 23.6 | −5.1 | −0.6 | −0.8 |
| yy | 16.9 | 64.0 | 20.5 | −0.3 | −0.1 | −3.2 |
| zz | 23.6 | 20.5 | 120.2 | −1.0 | −2.0 | 0.0 |
| yz | −5.1 | −0.3 | −1.0 | 13.7 | −0.7 | −0.1 |
| xz | −0.6 | −0.1 | −2.0 | −0.7 | 9.9 | −1.5 |
| xy | −0.8 | −3.2 | 0.0 | −0.1 | −1.5 | 5.4 |

Its least eigenvalue is 4.7 GPa, so it resists every strain. Its inverse is the compliance S, and one over the sum of S's upper left nine entries is the static bulk modulus under even pressure, 35.0 GPa.

#### Grüneisen parameters

The force constants were calculated again in each of the twelve strained cells. A mode with eigenvector e and angular frequency ω then has γᵢ = −⟨e|∂D/∂εᵢ|e⟩/(2ω²) = −∂ln ω/∂εᵢ, where D is the dynamical matrix, and its volume parameter is the mean of γ along x, y and z. The optical modes at Γ are these. Modes within 0.005 THz share their mean. No separate long-range electric term is added to the phonons, so the splitting of longitudinal from transverse optical modes is missing at Γ and rough near it.

| Mode | THz | Mostly | γ xx | γ yy | γ zz | γ volume |
| --- | --- | --- | --- | --- | --- | --- |
| 4 | 0.65 | Ag 80% | −1.55 | −4.51 | −0.05 | −2.04 |
| 5 | 1.27 | Ag 73% | 0.79 | 2.39 | 4.33 | 2.50 |
| 6 | 1.39 | Ag 93% | −0.10 | −0.97 | 1.27 | 0.07 |
| 7 | 1.44 | Ag 91% | 0.65 | −0.24 | 1.76 | 0.72 |
| 8 | 1.45 | Ag 85% | 0.19 | 0.10 | 1.58 | 0.63 |
| 9 | 1.51 | O 68% | −0.34 | −0.65 | −2.93 | −1.31 |
| 10 | 1.55 | Ag 89% | −0.74 | 2.19 | −0.62 | 0.28 |
| 11 | 1.56 | Ag 88% | −0.44 | 2.53 | −0.41 | 0.56 |
| 12 | 1.77 | O 70% | −0.18 | 0.76 | −4.33 | −1.25 |
| 13 | 1.81 | Ag 96% | −0.04 | 1.32 | 0.21 | 0.50 |
| 14 | 1.89 | Ag 89% | 0.12 | 1.96 | 0.17 | 0.75 |
| 15 | 1.95 | Ag 76% | 0.43 | 1.00 | 0.58 | 0.67 |
| 16 | 1.97 | Ag 68% | 0.25 | 0.65 | 3.02 | 1.30 |
| 17 | 2.22 | Ag 92% | 0.47 | 3.57 | 0.53 | 1.52 |
| 18 | 2.35 | O 46% | 0.23 | 1.95 | −0.10 | 0.69 |
| 19 | 2.39 | Ag 83% | 0.72 | 4.53 | 0.91 | 2.06 |
| 20 | 2.42 | Ag 89% | 0.66 | 4.05 | 0.83 | 1.84 |
| 21 | 2.46 | Ag 79% | 0.53 | 2.73 | 0.71 | 1.32 |
| 22 | 2.71 | Ag 84% | 0.65 | 1.20 | 2.51 | 1.45 |
| 23 | 2.92 | Ag 86% | 0.65 | 2.94 | 2.02 | 1.87 |
| 24 | 2.97 | Ag 97% | 0.89 | 5.06 | 0.95 | 2.30 |
| 25 | 3.00 | Ag 86% | 0.86 | 1.95 | 2.41 | 1.74 |
| 26 | 3.01 | Ag 87% | 0.71 | 2.05 | 2.37 | 1.71 |
| 27 | 3.10 | Ag 81% | 0.74 | 0.51 | 2.68 | 1.31 |
| 28 | 3.44 | O 70% | −0.71 | 0.25 | −0.71 | −0.39 |
| 29 | 3.65 | O 54% | −0.46 | −0.36 | 0.35 | −0.15 |
| 30 | 3.75 | O 55% | −0.31 | −0.47 | −0.34 | −0.37 |
| 31 | 3.93 | O 59% | −0.44 | −0.36 | 0.25 | −0.18 |
| 32 | 3.98 | O 69% | −0.54 | 0.58 | −0.05 | −0.01 |
| 33 | 4.03 | O 67% | −0.60 | 0.11 | 0.27 | −0.07 |
| 34 | 4.08 | O 71% | −0.06 | 0.22 | 1.21 | 0.46 |
| 35 | 4.27 | O 73% | 0.30 | 0.24 | 0.98 | 0.51 |
| 36 | 4.71 | O 72% | 1.42 | 7.13 | 0.45 | 3.00 |
| 37 | 4.87 | O 71% | −0.05 | −0.11 | 0.97 | 0.27 |
| 38 | 5.42 | O 68% | 0.87 | 4.59 | 0.34 | 1.93 |
| 39 | 5.74 | O 84% | −0.25 | 0.34 | 0.82 | 0.30 |
| 40 | 5.76 | O 83% | −0.56 | 0.89 | 0.16 | 0.16 |
| 41 | 5.97 | O 87% | −0.31 | 0.63 | 0.64 | 0.32 |
| 42 | 6.05 | O 76% | 0.71 | 4.36 | 0.05 | 1.71 |
| 43 | 6.22 | O 85% | −0.31 | 0.30 | 0.97 | 0.32 |
| 44 | 6.43 | O 83% | 0.14 | 1.77 | 0.71 | 0.88 |
| 45 | 6.51 | O 79% | 0.41 | 2.78 | 0.49 | 1.23 |
| 46 | 6.72 | O 90% | −0.19 | 0.77 | 0.94 | 0.51 |
| 47 | 7.10 | O 85% | −0.24 | 0.42 | 0.98 | 0.39 |
| 48 | 7.35 | O 87% | −0.25 | 0.55 | 0.77 | 0.36 |
| 49 | 7.49 | O 89% | 0.58 | 1.01 | 0.82 | 0.80 |
| 50 | 7.52 | O 87% | 0.36 | 0.86 | 0.15 | 0.46 |
| 51 | 8.24 | O 84% | 0.33 | 0.66 | 0.06 | 0.35 |
| 52 | 8.32 | O 86% | 0.48 | 0.81 | 0.69 | 0.66 |
| 53 | 8.45 | O 81% | 0.63 | 2.41 | 0.18 | 1.08 |
| 54 | 8.66 | O 90% | 0.92 | 3.59 | 0.38 | 1.63 |
| 55 | 9.19 | O 79% | 0.55 | 2.20 | 0.44 | 1.06 |
| 56 | 9.27 | O 89% | 0.83 | 3.06 | 0.49 | 1.46 |
| 57 | 10.50 | O 53% | 0.51 | 0.50 | 2.05 | 1.02 |
| 58 | 10.68 | O 53% | 0.46 | 0.46 | 1.55 | 0.82 |
| 59 | 10.89 | Li 75% | 0.60 | 1.43 | 2.66 | 1.56 |
| 60 | 11.00 | Li 78% | 0.65 | 1.44 | 2.93 | 1.67 |
| 61 | 11.09 | Li 74% | 0.71 | 1.56 | 2.64 | 1.64 |
| 62 | 11.18 | Li 81% | 0.79 | 1.55 | 3.01 | 1.79 |
| 63 | 11.96 | Li 73% | 0.64 | 0.52 | 1.92 | 1.03 |
| 64 | 12.25 | Li 67% | 0.54 | 0.53 | 1.63 | 0.90 |
| 65 | 12.35 | O 81% | 0.38 | −0.11 | 2.00 | 0.76 |
| 66 | 12.53 | O 78% | 0.34 | 0.13 | 2.14 | 0.87 |
| 67 | 12.84 | O 84% | 0.58 | 0.01 | 2.49 | 1.03 |
| 68 | 12.99 | O 88% | 0.46 | 0.07 | 2.56 | 1.03 |
| 69 | 13.69 | O 83% | 0.42 | 0.30 | 1.08 | 0.60 |
| 70 | 13.82 | O 70% | 0.45 | 0.34 | 1.19 | 0.66 |
| 71 | 14.39 | O 50% | 0.54 | 0.21 | 2.93 | 1.22 |
| 72 | 14.54 | Li 64% | 1.13 | 0.74 | 1.51 | 1.13 |
| 73 | 14.67 | O 51% | 0.51 | 0.48 | 1.84 | 0.94 |
| 74 | 14.77 | O 69% | 0.47 | 0.14 | 2.00 | 0.87 |
| 75 | 14.80 | O 78% | 0.30 | 0.01 | 2.36 | 0.89 |
| 76 | 14.83 | O 80% | 0.26 | −0.01 | 2.26 | 0.84 |
| 77 | 14.99 | O 46% | 1.20 | 0.54 | 1.33 | 1.02 |
| 78 | 15.02 | O 54% | 0.98 | 0.44 | 1.22 | 0.88 |
| 79 | 15.13 | O 63% | 0.45 | 0.12 | 1.61 | 0.73 |
| 80 | 15.22 | Li 42% | 1.11 | 0.58 | 1.55 | 1.08 |
| 81 | 15.51 | Li 46% | 1.13 | 0.61 | 0.97 | 0.90 |
| 82 | 15.59 | Li 42% | 0.99 | 0.60 | 1.02 | 0.87 |
| 83 | 15.74 | O 60% | 0.69 | 0.41 | 1.74 | 0.94 |
| 84 | 15.86 | Li 58% | 1.25 | 0.72 | 1.01 | 0.99 |
| 85 | 15.94 | Li 54% | 1.27 | 0.93 | 0.92 | 1.04 |
| 86 | 16.08 | Li 45% | 1.13 | 0.76 | 0.94 | 0.94 |
| 87 | 16.30 | Li 52% | 1.33 | 0.83 | 1.26 | 1.14 |
| 88 | 16.41 | Li 50% | 1.44 | 0.92 | 1.41 | 1.26 |
| 89 | 16.55 | Li 76% | 1.54 | 1.11 | 1.65 | 1.43 |
| 90 | 16.58 | O 56% | 0.67 | 0.49 | 1.47 | 0.87 |
| 91 | 16.60 | Li 68% | 1.41 | 1.02 | 1.41 | 1.28 |
| 92 | 16.66 | Li 69% | 1.40 | 1.08 | 1.43 | 1.30 |
| 93 | 16.75 | Li 63% | 1.29 | 1.00 | 1.44 | 1.24 |
| 94 | 16.79 | Li 70% | 1.24 | 0.90 | 1.28 | 1.14 |
| 95 | 16.86 | Li 69% | 1.35 | 1.23 | 1.29 | 1.29 |
| 96 | 17.19 | Li 56% | 0.91 | 0.71 | 1.41 | 1.01 |
| 97 | 17.56 | H 64% | 0.59 | 0.54 | 0.34 | 0.49 |
| 98 | 17.64 | H 57% | 0.54 | 0.56 | 0.42 | 0.51 |
| 99 | 18.44 | H 74% | 0.25 | 0.28 | 0.21 | 0.25 |
| 100 | 18.68 | H 78% | 0.14 | 0.48 | 0.09 | 0.24 |
| 101 | 19.05 | H 63% | 0.32 | 0.64 | 0.07 | 0.34 |
| 102 | 19.17 | H 59% | 0.44 | 0.58 | 0.19 | 0.40 |
| 103 | 19.59 | H 66% | 0.49 | 0.46 | 0.34 | 0.43 |
| 104 | 19.77 | H 66% | 0.41 | 0.48 | 0.34 | 0.41 |
| 105 | 22.16 | H 96% | −0.62 | 2.12 | −0.47 | 0.34 |
| 106 | 22.44 | H 95% | −0.47 | 2.13 | −0.28 | 0.46 |
| 107 | 22.53 | H 95% | −0.49 | 1.97 | −0.26 | 0.40 |
| 108 | 22.88 | H 93% | −0.38 | 1.95 | −0.04 | 0.51 |
| 109 | 22.99 | H 94% | −0.56 | 1.93 | 0.04 | 0.47 |
| 110 | 23.12 | H 96% | −0.54 | 2.04 | 0.05 | 0.51 |
| 111 | 23.15 | H 95% | −0.55 | 1.99 | 0.07 | 0.51 |
| 112 | 23.23 | H 96% | −0.59 | 2.17 | 0.08 | 0.55 |
| 113 | 26.19 | H 95% | 0.48 | −0.22 | 0.23 | 0.16 |
| 114 | 26.27 | H 95% | 0.50 | −0.24 | 0.27 | 0.18 |
| 115 | 26.39 | H 94% | 0.41 | −0.16 | 0.14 | 0.13 |
| 116 | 26.43 | H 93% | 0.43 | −0.11 | 0.13 | 0.15 |
| 117 | 26.46 | H 93% | 0.59 | −0.09 | 0.29 | 0.27 |
| 118 | 26.61 | H 94% | 0.29 | 0.01 | 0.03 | 0.11 |
| 119 | 26.74 | H 94% | 0.24 | 0.06 | 0.01 | 0.11 |
| 120 | 27.12 | H 93% | 0.17 | −0.10 | 0.09 | 0.06 |
| 121 | 28.93 | H 96% | 0.11 | 1.21 | −0.25 | 0.36 |
| 122 | 29.04 | H 96% | 0.10 | 1.26 | −0.22 | 0.38 |
| 123 | 29.52 | H 94% | 0.17 | 1.13 | −0.08 | 0.41 |
| 124 | 30.38 | H 91% | 0.18 | 0.89 | 0.06 | 0.38 |
| 125 | 30.76 | H 93% | 0.16 | 1.01 | −0.02 | 0.39 |
| 126 | 30.90 | H 93% | 0.17 | 1.09 | −0.01 | 0.41 |
| 127 | 30.92 | H 93% | 0.20 | 1.10 | 0.00 | 0.43 |
| 128 | 31.05 | H 94% | 0.15 | 1.09 | 0.01 | 0.42 |
| 129 | 109.20 | H 94% | 0.06 | −0.41 | 0.14 | −0.07 |
| 130 | 109.36 | H 94% | 0.06 | −0.40 | 0.14 | −0.07 |
| 131 | 109.47 | H 94% | 0.07 | −0.38 | 0.14 | −0.06 |
| 132 | 109.57 | H 94% | 0.07 | −0.38 | 0.16 | −0.05 |
| 133 | 109.59 | H 94% | 0.07 | −0.37 | 0.16 | −0.05 |
| 134 | 109.73 | H 94% | 0.07 | −0.35 | 0.15 | −0.04 |
| 135 | 109.82 | H 94% | 0.07 | −0.35 | 0.17 | −0.04 |
| 136 | 110.26 | H 94% | 0.08 | −0.32 | 0.16 | −0.03 |
| 137 | 111.38 | H 94% | −0.10 | 0.03 | 0.05 | −0.01 |
| 138 | 111.44 | H 94% | −0.10 | 0.05 | 0.05 | 0.00 |
| 139 | 111.53 | H 94% | −0.09 | 0.04 | 0.06 | 0.00 |
| 140 | 111.64 | H 94% | −0.07 | 0.04 | 0.11 | 0.02 |
| 141 | 111.74 | H 94% | −0.07 | 0.03 | 0.10 | 0.02 |
| 142 | 111.77 | H 94% | −0.07 | 0.04 | 0.09 | 0.02 |
| 143 | 111.78 | H 94% | −0.08 | 0.05 | 0.08 | 0.02 |
| 144 | 111.82 | H 94% | −0.06 | 0.06 | 0.10 | 0.03 |

Over the whole mesh, with the branches numbered by frequency at each wave vector:

| Branch | Range (THz) | Mean γ | Its standard deviation | Heat capacity at 300 K (k) | Mostly |
| --- | --- | --- | --- | --- | --- |
| 1 | 0.25 to 1.64 | 0.80 | 0.61 | 0.997 | Ag 81% |
| 2 | 0.36 to 1.68 | 0.92 | 0.58 | 0.996 | Ag 82% |
| 3 | 0.58 to 1.80 | 1.15 | 0.58 | 0.996 | Ag 83% |
| 4 | 0.71 to 1.85 | 1.13 | 0.60 | 0.995 | Ag 85% |
| 5 | 1.00 to 1.97 | 1.30 | 0.52 | 0.994 | Ag 84% |
| 6 | 1.10 to 2.04 | 1.30 | 0.51 | 0.994 | Ag 84% |
| 7 | 1.33 to 2.11 | 1.41 | 0.43 | 0.993 | Ag 86% |
| 8 | 1.39 to 2.18 | 1.44 | 0.45 | 0.992 | Ag 88% |
| 9 | 1.57 to 2.22 | 1.48 | 0.45 | 0.992 | Ag 90% |
| 10 | 1.58 to 2.23 | 1.51 | 0.46 | 0.992 | Ag 91% |
| 11 | 1.73 to 2.28 | 1.52 | 0.52 | 0.991 | Ag 91% |
| 12 | 1.75 to 2.34 | 1.56 | 0.47 | 0.991 | Ag 91% |
| 13 | 1.78 to 2.39 | 1.53 | 0.46 | 0.990 | Ag 90% |
| 14 | 1.90 to 2.41 | 1.52 | 0.38 | 0.990 | Ag 88% |
| 15 | 1.97 to 2.44 | 1.34 | 0.46 | 0.989 | Ag 84% |
| 16 | 2.05 to 2.47 | 1.31 | 0.38 | 0.988 | Ag 82% |
| 17 | 2.11 to 2.56 | 1.25 | 0.36 | 0.988 | Ag 80% |
| 18 | 2.21 to 2.63 | 1.23 | 0.40 | 0.987 | Ag 76% |
| 19 | 2.37 to 2.75 | 1.55 | 0.42 | 0.986 | Ag 83% |
| 20 | 2.49 to 2.76 | 1.69 | 0.44 | 0.985 | Ag 85% |
| 21 | 2.52 to 2.84 | 1.70 | 0.41 | 0.985 | Ag 86% |
| 22 | 2.59 to 2.90 | 1.62 | 0.35 | 0.983 | Ag 84% |
| 23 | 2.75 to 2.94 | 1.86 | 0.38 | 0.983 | Ag 88% |
| 24 | 2.84 to 2.96 | 1.91 | 0.40 | 0.982 | Ag 89% |
| 25 | 2.88 to 4.07 | 0.63 | 0.86 | 0.977 | O 50% |
| 26 | 2.91 to 4.19 | 0.47 | 0.51 | 0.973 | O 61% |
| 27 | 2.98 to 4.40 | 0.49 | 0.46 | 0.969 | O 65% |
| 28 | 3.06 to 4.70 | 0.43 | 0.32 | 0.965 | O 69% |
| 29 | 3.22 to 5.01 | 0.45 | 0.34 | 0.961 | O 69% |
| 30 | 3.41 to 5.19 | 0.47 | 0.36 | 0.958 | O 70% |
| 31 | 3.78 to 5.29 | 0.71 | 0.40 | 0.954 | O 72% |
| 32 | 4.01 to 5.46 | 0.58 | 0.27 | 0.950 | O 72% |
| 33 | 4.06 to 5.58 | 0.58 | 0.24 | 0.946 | O 74% |
| 34 | 4.20 to 5.71 | 0.70 | 0.23 | 0.944 | O 74% |
| 35 | 4.27 to 5.84 | 0.67 | 0.19 | 0.940 | O 76% |
| 36 | 4.40 to 6.07 | 0.89 | 0.46 | 0.938 | O 76% |
| 37 | 4.69 to 6.43 | 0.67 | 0.22 | 0.931 | O 76% |
| 38 | 4.98 to 6.60 | 0.80 | 0.42 | 0.927 | O 76% |
| 39 | 5.23 to 6.70 | 0.63 | 0.22 | 0.923 | O 78% |
| 40 | 5.59 to 6.85 | 0.60 | 0.14 | 0.920 | O 78% |
| 41 | 5.71 to 6.98 | 0.64 | 0.19 | 0.916 | O 78% |
| 42 | 5.91 to 7.09 | 0.68 | 0.20 | 0.913 | O 78% |
| 43 | 5.98 to 7.27 | 0.70 | 0.20 | 0.910 | O 77% |
| 44 | 6.03 to 7.35 | 0.82 | 0.24 | 0.906 | O 77% |
| 45 | 6.54 to 7.70 | 0.71 | 0.21 | 0.898 | O 80% |
| 46 | 6.68 to 7.80 | 0.72 | 0.27 | 0.893 | O 80% |
| 47 | 6.99 to 8.13 | 0.74 | 0.26 | 0.884 | O 81% |
| 48 | 7.15 to 8.37 | 0.72 | 0.26 | 0.879 | O 81% |
| 49 | 7.53 to 9.41 | 0.86 | 0.10 | 0.862 | O 79% |
| 50 | 7.58 to 9.54 | 0.89 | 0.20 | 0.859 | O 81% |
| 51 | 8.14 to 9.58 | 0.88 | 0.18 | 0.853 | O 80% |
| 52 | 8.24 to 9.63 | 0.97 | 0.23 | 0.850 | O 82% |
| 53 | 8.36 to 9.68 | 0.94 | 0.11 | 0.847 | O 81% |
| 54 | 8.51 to 9.75 | 1.09 | 0.22 | 0.844 | O 83% |
| 55 | 8.79 to 9.80 | 1.04 | 0.11 | 0.838 | O 81% |
| 56 | 8.86 to 9.91 | 1.20 | 0.16 | 0.834 | O 84% |
| 57 | 10.55 to 10.91 | 1.33 | 0.24 | 0.785 | Li 61% |
| 58 | 10.68 to 11.01 | 1.43 | 0.30 | 0.781 | Li 66% |
| 59 | 10.88 to 11.09 | 1.57 | 0.10 | 0.778 | Li 72% |
| 60 | 10.99 to 11.14 | 1.61 | 0.16 | 0.775 | Li 74% |
| 61 | 11.08 to 11.44 | 1.33 | 0.30 | 0.772 | Li 61% |
| 62 | 11.13 to 11.54 | 1.27 | 0.36 | 0.768 | Li 57% |
| 63 | 11.47 to 12.02 | 0.95 | 0.07 | 0.753 | Li 52% |
| 64 | 11.61 to 12.17 | 0.99 | 0.12 | 0.747 | Li 54% |
| 65 | 12.19 to 12.53 | 0.82 | 0.10 | 0.730 | O 81% |
| 66 | 12.34 to 12.64 | 0.89 | 0.09 | 0.726 | O 79% |
| 67 | 12.42 to 12.85 | 0.95 | 0.08 | 0.721 | O 80% |
| 68 | 12.48 to 12.96 | 0.95 | 0.07 | 0.717 | O 84% |
| 69 | 12.65 to 14.15 | 0.88 | 0.14 | 0.694 | O 69% |
| 70 | 12.66 to 14.37 | 0.88 | 0.13 | 0.691 | O 69% |
| 71 | 12.75 to 14.62 | 0.99 | 0.14 | 0.685 | O 62% |
| 72 | 12.83 to 14.68 | 1.12 | 0.09 | 0.678 | O 48% |
| 73 | 13.97 to 14.73 | 1.13 | 0.14 | 0.657 | Li 45% |
| 74 | 14.18 to 14.85 | 1.15 | 0.18 | 0.654 | O 48% |
| 75 | 14.25 to 14.97 | 1.17 | 0.21 | 0.650 | O 46% |
| 76 | 14.31 to 15.06 | 1.16 | 0.23 | 0.647 | O 46% |
| 77 | 14.45 to 15.16 | 0.96 | 0.08 | 0.642 | O 58% |
| 78 | 14.50 to 15.32 | 0.97 | 0.09 | 0.639 | O 57% |
| 79 | 14.58 to 15.36 | 0.98 | 0.10 | 0.637 | O 57% |
| 80 | 14.63 to 15.43 | 0.95 | 0.11 | 0.633 | O 56% |
| 81 | 14.86 to 15.57 | 0.92 | 0.07 | 0.628 | O 59% |
| 82 | 14.89 to 15.69 | 0.93 | 0.07 | 0.626 | O 60% |
| 83 | 14.95 to 15.82 | 0.97 | 0.11 | 0.622 | O 57% |
| 84 | 15.03 to 15.93 | 0.98 | 0.09 | 0.618 | O 55% |
| 85 | 15.35 to 16.06 | 0.92 | 0.08 | 0.610 | Li 43% |
| 86 | 15.50 to 16.15 | 0.88 | 0.08 | 0.606 | Li 41% |
| 87 | 15.57 to 16.30 | 0.86 | 0.12 | 0.602 | Li 38% |
| 88 | 15.64 to 16.40 | 0.89 | 0.13 | 0.597 | Li 39% |
| 89 | 15.70 to 16.52 | 0.99 | 0.15 | 0.593 | Li 46% |
| 90 | 15.80 to 16.58 | 1.04 | 0.14 | 0.590 | Li 48% |
| 91 | 15.88 to 16.68 | 1.06 | 0.14 | 0.588 | Li 52% |
| 92 | 15.96 to 16.74 | 1.05 | 0.12 | 0.585 | Li 53% |
| 93 | 16.06 to 16.82 | 1.17 | 0.11 | 0.579 | Li 66% |
| 94 | 16.13 to 16.91 | 1.16 | 0.08 | 0.577 | Li 66% |
| 95 | 16.21 to 17.03 | 1.16 | 0.05 | 0.572 | Li 68% |
| 96 | 16.28 to 17.14 | 1.13 | 0.05 | 0.570 | Li 66% |
| 97 | 17.57 to 18.14 | 0.42 | 0.08 | 0.525 | H 56% |
| 98 | 17.66 to 18.21 | 0.40 | 0.10 | 0.521 | H 56% |
| 99 | 18.12 to 18.62 | 0.32 | 0.06 | 0.510 | H 62% |
| 100 | 18.27 to 18.70 | 0.31 | 0.05 | 0.505 | H 63% |
| 101 | 18.88 to 19.17 | 0.35 | 0.04 | 0.488 | H 56% |
| 102 | 18.99 to 19.33 | 0.37 | 0.05 | 0.483 | H 56% |
| 103 | 19.20 to 19.62 | 0.35 | 0.07 | 0.474 | H 59% |
| 104 | 19.34 to 19.81 | 0.34 | 0.08 | 0.469 | H 58% |
| 105 | 22.23 to 25.80 | 0.42 | 0.03 | 0.324 | H 94% |
| 106 | 22.50 to 26.00 | 0.45 | 0.01 | 0.319 | H 94% |
| 107 | 22.59 to 26.11 | 0.46 | 0.02 | 0.317 | H 94% |
| 108 | 22.85 to 26.17 | 0.47 | 0.02 | 0.314 | H 94% |
| 109 | 23.01 to 26.35 | 0.47 | 0.02 | 0.310 | H 93% |
| 110 | 23.15 to 26.43 | 0.50 | 0.02 | 0.308 | H 93% |
| 111 | 23.17 to 26.57 | 0.48 | 0.02 | 0.305 | H 93% |
| 112 | 23.25 to 26.71 | 0.52 | 0.03 | 0.301 | H 92% |
| 113 | 26.21 to 28.17 | 0.23 | 0.05 | 0.252 | H 95% |
| 114 | 26.26 to 28.22 | 0.21 | 0.03 | 0.251 | H 95% |
| 115 | 26.37 to 28.27 | 0.23 | 0.07 | 0.248 | H 94% |
| 116 | 26.42 to 28.58 | 0.14 | 0.04 | 0.244 | H 95% |
| 117 | 26.48 to 28.94 | 0.26 | 0.06 | 0.240 | H 93% |
| 118 | 26.60 to 29.00 | 0.20 | 0.08 | 0.238 | H 94% |
| 119 | 26.73 to 29.20 | 0.29 | 0.10 | 0.235 | H 93% |
| 120 | 27.13 to 29.32 | 0.18 | 0.10 | 0.228 | H 93% |
| 121 | 28.96 to 29.51 | 0.38 | 0.02 | 0.208 | H 95% |
| 122 | 29.04 to 29.58 | 0.39 | 0.02 | 0.205 | H 95% |
| 123 | 29.36 to 29.79 | 0.41 | 0.01 | 0.201 | H 94% |
| 124 | 29.49 to 30.30 | 0.42 | 0.03 | 0.198 | H 94% |
| 125 | 29.84 to 30.89 | 0.40 | 0.03 | 0.186 | H 94% |
| 126 | 30.00 to 30.94 | 0.41 | 0.02 | 0.185 | H 94% |
| 127 | 30.07 to 31.01 | 0.42 | 0.03 | 0.184 | H 94% |
| 128 | 30.18 to 31.10 | 0.44 | 0.03 | 0.182 | H 94% |
| 129 | 108.91 to 109.24 | −0.08 | 0.00 | 0.000 | H 94% |
| 130 | 109.10 to 109.39 | −0.07 | 0.00 | 0.000 | H 94% |
| 131 | 109.20 to 109.55 | −0.06 | 0.00 | 0.000 | H 94% |
| 132 | 109.25 to 109.63 | −0.06 | 0.01 | 0.000 | H 94% |
| 133 | 109.30 to 109.75 | −0.05 | 0.00 | 0.000 | H 94% |
| 134 | 109.33 to 109.87 | −0.05 | 0.00 | 0.000 | H 94% |
| 135 | 109.39 to 110.02 | −0.05 | 0.01 | 0.000 | H 94% |
| 136 | 109.49 to 110.23 | −0.04 | 0.01 | 0.000 | H 94% |
| 137 | 111.39 to 111.77 | 0.00 | 0.01 | 0.000 | H 94% |
| 138 | 111.44 to 111.86 | 0.01 | 0.01 | 0.000 | H 94% |
| 139 | 111.54 to 111.93 | 0.01 | 0.01 | 0.000 | H 94% |
| 140 | 111.65 to 112.06 | 0.03 | 0.01 | 0.000 | H 94% |
| 141 | 111.74 to 112.14 | 0.03 | 0.01 | 0.000 | H 94% |
| 142 | 111.77 to 112.18 | 0.03 | 0.01 | 0.000 | H 94% |
| 143 | 111.78 to 112.21 | 0.03 | 0.01 | 0.000 | H 94% |
| 144 | 111.83 to 112.26 | 0.04 | 0.01 | 0.000 | H 94% |

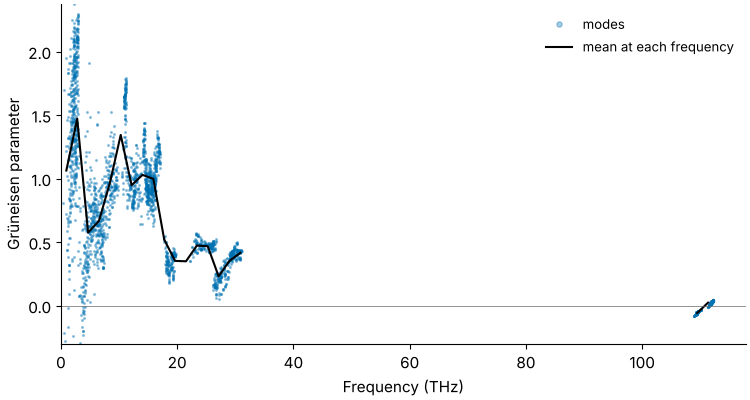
The volume Grüneisen parameters of 2,500 modes of ordering F2-1 picked at random from the mesh, of which 6 lie outside the plot. A positive one softens as the crystal swells. Modes with a negative one hold 1.4% of the heat capacity at 300 K.

#### Expansion to first order

Warming at a fixed cell builds up a thermal pressure, positive in compression, whose slope with temperature is Σ c·γᵢ/V over the modes, where c is a mode's heat capacity. Letting the cell yield turns that into α = S·Σ c·γ/V. At 300 K, Cv = 1.8624 k per atom and V = 9.994 Å³ per atom, so Cv/V = 2.5728 MPa/K.

| Direction | γ, weighted by heat capacity | Thermal pressure's slope (MPa/K) | α (10⁻⁶/K) |
| --- | --- | --- | --- |
| xx | 0.984 | 2.533 | 33.62 |
| yy | 1.103 | 2.839 | 33.07 |
| zz | 0.826 | 2.125 | 5.53 |
| yz | 0.006 | 0.016 | 14.69 |
| xz | −0.013 | −0.034 | −1.03 |
| xy | −0.079 | −0.204 | −13.24 |

The first three add up to a volume coefficient of 72.2×10⁻⁶/K, and the shears are engineering strains. The tensor's principal values are 3.6, 27.7, 40.9×10⁻⁶/K. Zero-point motion alone swells the static cell by 1.98% in volume. The heat capacity at constant pressure adds T·V·α·C·α, which is 0.0421 k per atom at 300 K.

| T (K) | γ = αBV/Cv | α along a (10⁻⁶/K) | along b | along c | α volume | Volume over the static one (%) | Cp (J/(K mol of atoms)) |
| --- | --- | --- | --- | --- | --- | --- | --- |
| 30 | 1.417 | 9.28 | 4.13 | −1.04 | 12.87 | 1.991 | 1.915 |
| 40 | 1.407 | 13.08 | 7.00 | −1.57 | 19.16 | 2.007 | 2.872 |
| 50 | 1.373 | 15.88 | 9.53 | −2.07 | 24.11 | 2.029 | 3.707 |
| 75 | 1.282 | 20.43 | 14.66 | −2.83 | 33.19 | 2.102 | 5.472 |
| 100 | 1.213 | 23.26 | 18.58 | −2.67 | 40.19 | 2.194 | 7.020 |
| 125 | 1.160 | 25.39 | 21.64 | −1.82 | 46.27 | 2.302 | 8.468 |
| 150 | 1.118 | 27.17 | 24.10 | −0.69 | 51.67 | 2.424 | 9.829 |
| 200 | 1.056 | 30.03 | 27.97 | 1.48 | 60.55 | 2.706 | 12.244 |
| 250 | 1.013 | 32.11 | 31.02 | 3.06 | 67.23 | 3.026 | 14.232 |
| 300 | 0.982 | 33.62 | 33.50 | 4.10 | 72.22 | 3.375 | 15.835 |
| 350 | 0.960 | 34.71 | 35.51 | 4.78 | 75.96 | 3.746 | 17.121 |
| 400 | 0.943 | 35.52 | 37.12 | 5.22 | 78.81 | 4.133 | 18.155 |
| 450 | 0.931 | 36.13 | 38.41 | 5.53 | 81.00 | 4.533 | 18.996 |
| 500 | 0.921 | 36.59 | 39.45 | 5.74 | 82.71 | 4.943 | 19.690 |
| 600 | 0.906 | 37.25 | 40.98 | 6.01 | 85.14 | 5.783 | 20.770 |
| 700 | 0.895 | 37.67 | 41.99 | 6.17 | 86.73 | 6.643 | 21.593 |

Under 30 K the mesh is too coarse for the few modes that count. By 800 K the strain from warming has passed 1.7% in the mean or 3% in one direction, and a theory of first order gives no value.

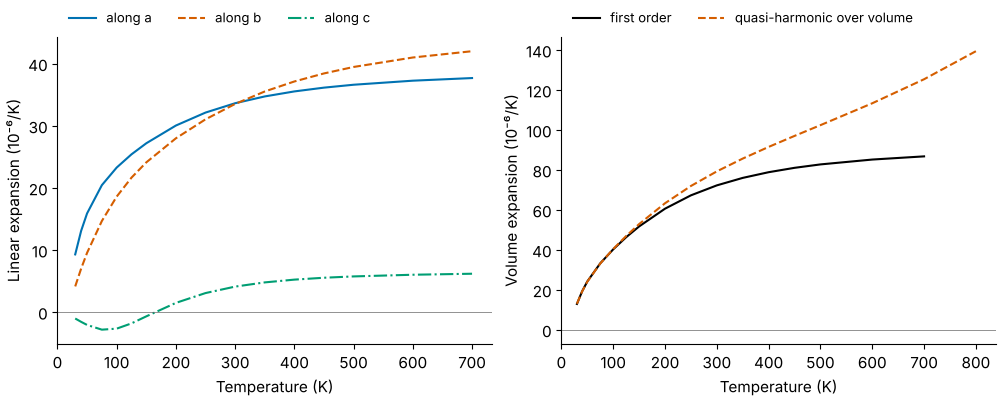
The coefficients of thermal expansion of ordering F2-1, along the conventional cell's axes to first order (left) and of its volume (right). The first-order curves end before the strain from warming passes 1.7% in the mean or 3% in one direction. The quasi-harmonic curve ends where its least free energy leaves the volumes in the fit, or at 1,000 K.

#### The quasi-harmonic approximation over volume

At each of these volumes the cell's shape and the atoms were relaxed in the static potential, and the phonons were calculated again. Energies are in meV per atom, the static one being measured from the static minimum.

| Change (%) | Volume (Å³/atom) | Static energy | Static pressure (GPa) | Lowest mode (THz) | Mean (THz) | Phonons' free energy at 0 K | 300 K | 600 K | 900 K | In the fit |
| --- | --- | --- | --- | --- | --- | --- | --- | --- | --- | --- |
| −3.5 | 9.645 | 1.44 | 1.364 | 0.26 | 23.835 | 147.86 | 120.86 | 45.82 | −60.55 | yes |
| −2.0 | 9.794 | 0.46 | 0.748 | 0.26 | 23.742 | 147.28 | 119.91 | 44.21 | −62.90 | yes |
| −1.0 | 9.894 | 0.11 | 0.364 | 0.25 | 23.688 | 146.95 | 119.34 | 43.24 | −64.31 | yes |
| 0.0 | 9.994 | 0.00 | 0.000 | 0.25 | 23.620 | 146.53 | 118.63 | 42.02 | −66.08 | yes |
| 1.0 | 10.094 | 0.11 | −0.336 | 0.25 | 23.550 | 146.09 | 117.89 | 40.74 | −67.95 | yes |
| 2.0 | 10.194 | 0.41 | −0.650 | 0.24 | 23.492 | 145.73 | 117.26 | 39.66 | −69.53 | yes |
| 3.5 | 10.344 | 1.23 | −1.083 | 0.24 | 23.404 | 145.19 | 116.30 | 37.98 | −71.97 | yes |
| 5.0 | 10.494 | 2.43 | −1.468 | 0.23 | 23.315 | 144.63 | 115.32 | 36.28 | −74.46 | yes |
| 7.0 | 10.694 | 4.54 | −1.914 | 0.23 | 23.203 | 143.94 | 114.07 | 34.09 | −77.67 | yes |
| 9.5 | 10.944 | 7.90 | −2.367 | 0.21 | 23.072 | 143.13 | 112.54 | 31.39 | −81.63 | yes |

The static energy is fitted by a third-order Birch–Murnaghan curve, which gives the calculated pressures within 0.03 GPa, and the phonons' free energy by a parabola, which misses it at 300 K by at most 0.098 meV per atom. Their sum F is least at the equilibrium volume. There B = V·∂²F/∂V², α = (∂s/∂V)/B with s the entropy, and Cp = Cv + T·V·B·α².

| T (K) | Volume (Å³/atom) | B (GPa) | α volume (10⁻⁶/K) | The same to first order | Cp (J/(K mol of atoms)) |
| --- | --- | --- | --- | --- | --- |
| 0 | 10.1773 | 32.1 | 0.0 | 0.0 | 0.000 |
| 50 | 10.1825 | 31.9 | 24.0 | 24.1 | 3.786 |
| 75 | 10.1899 | 31.7 | 33.1 | 33.2 | 5.557 |
| 100 | 10.1990 | 31.5 | 40.4 | 40.2 | 7.118 |
| 125 | 10.2104 | 31.3 | 46.9 | 46.3 | 8.581 |
| 150 | 10.2231 | 31.0 | 52.8 | 51.7 | 9.955 |
| 200 | 10.2530 | 30.4 | 63.3 | 60.5 | 12.386 |
| 250 | 10.2877 | 29.7 | 71.9 | 67.2 | 14.382 |
| 300 | 10.3267 | 28.9 | 79.2 | 72.2 | 15.991 |
| 350 | 10.3692 | 28.1 | 85.6 | 76.0 | 17.285 |
| 400 | 10.4154 | 27.3 | 91.5 | 78.8 | 18.334 |
| 450 | 10.4644 | 26.5 | 97.0 | 81.0 | 19.197 |
| 500 | 10.5167 | 25.6 | 102.4 | 82.7 | 19.922 |
| 600 | 10.6307 | 23.8 | 113.3 | 85.1 | 21.105 |
| 700 | 10.7584 | 21.9 | 125.3 | 86.7 | 22.096 |
| 800 | 10.9013 | 19.9 | 139.4 | none | 23.030 |

By 900 K the least free energy has left the volumes in the fit, and no value is given.

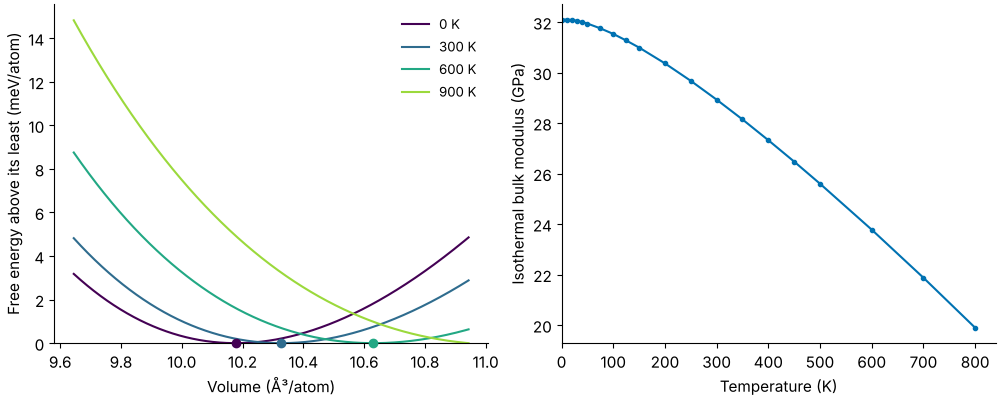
The fitted quasi-harmonic free energy of ordering F2-1 against volume, each curve measured from its own lowest value, with a dot on each minimum that lies inside the range (left). The bulk modulus is the curvature at the minimum (right).

#### Error bars

The first-order calculation was repeated with a supercell of 288 atoms, a mesh of 12×4×4 and strains of ±1.0%. Its lowest mode is 0.30 THz. At 300 K the two runs give the following.

| Run | α along a (10⁻⁶/K) | along b | along c | α volume | γ = αBV/Cv | Static B (GPa) | Cp (J/(K mol of atoms)) | Entropy (J/(K mol of atoms)) |
| --- | --- | --- | --- | --- | --- | --- | --- | --- |
| Main | 33.62 | 33.50 | 4.10 | 72.22 | 0.98 | 35.00 | 15.83 | 17.99 |
| Repeated | 32.14 | 34.23 | 1.13 | 68.22 | 0.93 | 34.99 | 15.81 | 17.99 |

The fit over volume was repeated without an outer volume.

| Fit | B (GPa) | α volume (10⁻⁶/K) |
| --- | --- | --- |
| All volumes | 28.93 | 79.23 |
| Without the smallest | 29.47 | 78.25 |
| Without the largest | 28.66 | 80.71 |

| Value | Source | Arithmetic | Change |
| --- | --- | --- | --- |
| Volume expansion, first order (10⁻⁶/K) | supercell, mesh and strain | 68.22 − 72.22 | −4.00 |
| Volume expansion, first order (10⁻⁶/K) | the two theories | 79.23 − 72.22 | 7.01 |
| Volume expansion, quasi-harmonic over volume (10⁻⁶/K) | the two theories | 72.22 − 79.23 | −7.01 |
| Volume expansion, quasi-harmonic over volume (10⁻⁶/K) | the fit's range | 80.71 − 79.23 | 1.48 |
| Grüneisen parameter, αBV/Cv | supercell, mesh and strain | 0.93 − 0.98 | −0.05 |
| Grüneisen parameter, αBV/Cv | the two theories | 7.01 × 0.0136, which is BV/Cv in 10⁶ K | 0.10 |
| Cp (J/(K mol of atoms)) | supercell, mesh and strain | 15.81 − 15.83 | −0.02 |
| Cp (J/(K mol of atoms)) | the expansion's bar | 2 × 8.07/72.22 × 0.35, which is Cp − Cv | 0.08 |
| Vibrational entropy (J/(K mol of atoms)) | supercell, mesh and strain | 17.99 − 17.99 | 0.00 |
| Static bulk modulus (GPa) | supercell, mesh and strain | 34.99 − 35.00 | −0.01 |
| Bulk modulus, quasi-harmonic over volume (GPa) | the fit's range | 29.47 − 28.93 | 0.54 |

A value's bar is the root of the sum of the squares of its changes, and at least one in the last place that is printed.

### Ordering F2-2

The ordering (P1, 48 atoms) was taken from DFT and relaxed again in the learned potential, since phonons need a structure at rest in the forces that are used. Its volume went from 9.777 to 9.996 Å³ per atom, a change of 2.2%, and the furthest that an atom moved within the cell was 0.118 Å. The conventional cell is then a = 3.149, b = 11.328 and c = 13.570 Å, with α = 97.4°, β = 90.5° and γ = 91.9°.

The force constants come from moving each of the 48 atoms of the primitive cell by ±0.02 Å along three axes, in a supercell of 576 atoms. On a mesh of 18×4×4 wave vectors, which avoids Γ, the frequencies reach 112.13 THz and average 23.62 THz. The lowest is 0.26 THz, so none on this mesh is imaginary.

The mesh's modes are spread as follows, per atom of the crystal. Each mode is divided among the elements by their shares of its kinetic energy.

| Frequency (THz) | All | H | Li | O | Ag |
| --- | --- | --- | --- | --- | --- |
| 0.00 to 3.74 | 0.5463 | 0.0057 | 0.0123 | 0.0846 | 0.4437 |
| 3.74 to 7.48 | 0.4106 | 0.0274 | 0.0525 | 0.3116 | 0.0191 |
| 7.48 to 11.21 | 0.3181 | 0.0144 | 0.1011 | 0.1992 | 0.0035 |
| 11.21 to 14.95 | 0.3863 | 0.0176 | 0.1160 | 0.2321 | 0.0205 |
| 14.95 to 18.69 | 0.4188 | 0.1009 | 0.1816 | 0.1237 | 0.0126 |
| 18.69 to 22.43 | 0.0911 | 0.0546 | 0.0277 | 0.0086 | 0.0002 |
| 22.43 to 26.17 | 0.1402 | 0.1312 | 0.0035 | 0.0054 | 0.0001 |
| 26.17 to 29.90 | 0.2678 | 0.2523 | 0.0044 | 0.0108 | 0.0003 |
| 29.90 to 33.64 | 0.0874 | 0.0820 | 0.0010 | 0.0044 | 0.0001 |
| 108.40 to 112.14 | 0.3333 | 0.3138 | 0.0000 | 0.0195 | 0.0000 |

#### Heat capacity and entropy

With x = hν/kT, a mode adds k·x²eˣ/(eˣ − 1)² to the heat capacity, k[x/(eˣ − 1) − ln(1 − e⁻ˣ)] to the entropy, and hν/2 + kT ln(1 − e⁻ˣ) to the free energy. These are averaged over the mesh, and given per atom. The mean square frequency is 1572.74 THz², which corresponds to a Debye temperature of (h/k)·√(5⟨ν²⟩/3) = 2457 K.

| T (K) | Free energy (meV) | Energy (meV) | Entropy (k) | Cv (k) | Cv (J/(g K)) |
| --- | --- | --- | --- | --- | --- |
| 0 | 146.55 | 146.55 | 0.0000 | 0.0000 | 0.0000 |
| 30 | 146.48 | 146.75 | 0.1028 | 0.2298 | 0.0770 |
| 40 | 146.36 | 146.99 | 0.1850 | 0.3442 | 0.1154 |
| 50 | 146.16 | 147.33 | 0.2727 | 0.4439 | 0.1488 |
| 75 | 145.33 | 148.53 | 0.4939 | 0.6546 | 0.2194 |
| 100 | 144.04 | 150.14 | 0.7078 | 0.8389 | 0.2812 |
| 125 | 142.29 | 152.13 | 0.9137 | 1.0105 | 0.3387 |
| 150 | 140.11 | 154.48 | 1.1123 | 1.1708 | 0.3925 |
| 200 | 134.49 | 160.15 | 1.4890 | 1.4525 | 0.4869 |
| 250 | 127.31 | 166.92 | 1.8386 | 1.6808 | 0.5634 |
| 300 | 118.69 | 174.57 | 2.1617 | 1.8619 | 0.6241 |
| 350 | 108.72 | 182.91 | 2.4598 | 2.0042 | 0.6718 |
| 400 | 97.52 | 191.80 | 2.7350 | 2.1161 | 0.7093 |
| 450 | 85.18 | 201.11 | 2.9896 | 2.2046 | 0.7390 |
| 500 | 71.79 | 210.77 | 3.2256 | 2.2753 | 0.7627 |
| 600 | 42.12 | 230.86 | 3.6503 | 2.3800 | 0.7978 |
| 700 | 9.02 | 251.70 | 4.0231 | 2.4542 | 0.8227 |
| 800 | −27.10 | 273.10 | 4.3547 | 2.5112 | 0.8418 |
| 900 | −65.93 | 294.95 | 4.6532 | 2.5579 | 0.8574 |
| 1000 | −107.22 | 317.17 | 4.9248 | 2.5980 | 0.8709 |

#### Stiffness

The cell was strained by ±0.6% in each of the six Voigt directions, with shears as engineering strains, and its atoms were relaxed each time. x, y and z are the Cartesian axes in which the conventional cell's unit vectors are a = (1.000, 0.000, 0.000), b = (−0.033, 0.999, 0.000), c = (−0.009, −0.129, 0.992). Stresses are in GPa, and positive in tension.

| Strain | xx | yy | zz | yz | xz | xy | Energy (meV/atom) | Largest shift (Å) |
| --- | --- | --- | --- | --- | --- | --- | --- | --- |
| +xx | 0.327 | 0.099 | 0.135 | −0.031 | −0.003 | −0.005 | 0.062 | 0.010 |
| −xx | −0.347 | −0.102 | −0.140 | 0.031 | 0.002 | 0.004 | 0.064 | 0.010 |
| +yy | 0.096 | 0.367 | 0.117 | −0.002 | 0.001 | −0.020 | 0.069 | 0.012 |
| −yy | −0.104 | −0.393 | −0.128 | 0.001 | −0.001 | 0.022 | 0.073 | 0.015 |
| +zz | 0.135 | 0.118 | 0.696 | −0.006 | −0.009 | −0.002 | 0.132 | 0.023 |
| −zz | −0.143 | −0.130 | −0.739 | 0.000 | 0.010 | 0.001 | 0.137 | 0.023 |
| +yz | −0.031 | −0.002 | −0.005 | 0.083 | −0.004 | −0.001 | 0.016 | 0.005 |
| −yz | 0.030 | 0.001 | 0.003 | −0.083 | 0.004 | 0.000 | 0.016 | 0.005 |
| +xz | −0.002 | 0.001 | −0.010 | −0.004 | 0.056 | −0.009 | 0.011 | 0.008 |
| −xz | 0.001 | −0.001 | 0.008 | 0.004 | −0.057 | 0.008 | 0.012 | 0.008 |
| +xy | −0.005 | −0.021 | −0.002 | −0.001 | −0.008 | 0.031 | 0.007 | 0.010 |
| −xy | 0.005 | 0.022 | 0.000 | 0.000 | 0.008 | −0.033 | 0.007 | 0.010 |

Each column of the stiffness is the difference between two such stresses over 0.012. So C₁₁ = (0.327 − (−0.347))/0.012 = 56.1 GPa. Making the matrix symmetric and giving it the relaxed structure's symmetry changes no entry by more than 0.2 GPa.

| C (GPa) | xx | yy | zz | yz | xz | xy |
| --- | --- | --- | --- | --- | --- | --- |
| xx | 56.1 | 16.7 | 23.0 | −5.2 | −0.4 | −0.8 |
| yy | 16.7 | 63.3 | 20.5 | −0.3 | 0.1 | −3.5 |
| zz | 23.0 | 20.5 | 119.6 | −0.6 | −1.5 | −0.2 |
| yz | −5.2 | −0.3 | −0.6 | 13.8 | −0.7 | −0.1 |
| xz | −0.4 | 0.1 | −1.5 | −0.7 | 9.5 | −1.4 |
| xy | −0.8 | −3.5 | −0.2 | −0.1 | −1.4 | 5.3 |

Its least eigenvalue is 4.7 GPa, so it resists every strain. Its inverse is the compliance S, and one over the sum of S's upper left nine entries is the static bulk modulus under even pressure, 34.6 GPa.

#### Grüneisen parameters

The force constants were calculated again in each of the twelve strained cells. A mode with eigenvector e and angular frequency ω then has γᵢ = −⟨e|∂D/∂εᵢ|e⟩/(2ω²) = −∂ln ω/∂εᵢ, where D is the dynamical matrix, and its volume parameter is the mean of γ along x, y and z. The optical modes at Γ are these. Modes within 0.005 THz share their mean. No separate long-range electric term is added to the phonons, so the splitting of longitudinal from transverse optical modes is missing at Γ and rough near it.

| Mode | THz | Mostly | γ xx | γ yy | γ zz | γ volume |
| --- | --- | --- | --- | --- | --- | --- |
| 4 | 0.60 | Ag 79% | −1.35 | −5.68 | −0.60 | −2.54 |
| 5 | 1.29 | Ag 73% | 0.93 | 2.40 | 3.59 | 2.30 |
| 6 | 1.38 | Ag 93% | −0.72 | −1.39 | 0.44 | −0.56 |
| 7 | 1.43 | Ag 92% | −0.09 | −0.10 | 1.40 | 0.40 |
| 8 | 1.45 | Ag 88% | 0.23 | 0.41 | 1.47 | 0.70 |
| 9 | 1.50 | O 72% | −0.62 | −0.70 | −3.30 | −1.54 |
| 10 | 1.56 | Ag 89% | −0.58 | 2.27 | −0.50 | 0.40 |
| 11 | 1.58 | Ag 91% | −0.51 | 2.25 | −0.27 | 0.49 |
| 12 | 1.77 | O 71% | −0.44 | 0.75 | −4.31 | −1.33 |
| 13 | 1.82 | Ag 91% | −0.32 | 1.24 | −0.27 | 0.22 |
| 14 | 1.87 | Ag 94% | −0.03 | 1.84 | 0.19 | 0.67 |
| 15 | 1.94 | Ag 78% | 0.26 | 1.16 | −0.59 | 0.28 |
| 16 | 2.00 | Ag 67% | 0.34 | 0.66 | 3.59 | 1.53 |
| 17 | 2.21 | Ag 91% | 0.41 | 3.35 | 0.52 | 1.43 |
| 18 | 2.28 | O 55% | −0.02 | 1.40 | −0.53 | 0.28 |
| 19 | 2.40 | Ag 90% | 0.67 | 4.28 | 0.88 | 1.94 |
| 20 | 2.43 | Ag 89% | 0.60 | 4.20 | 0.83 | 1.88 |
| 21 | 2.46 | Ag 85% | 0.44 | 2.99 | 0.61 | 1.35 |
| 22 | 2.70 | Ag 84% | 0.56 | 1.14 | 2.31 | 1.34 |
| 23 | 2.92 | Ag 86% | 0.63 | 3.00 | 1.94 | 1.86 |
| 24 | 2.96 | Ag 96% | 0.87 | 4.88 | 0.95 | 2.24 |
| 25 | 2.99 | Ag 86% | 0.70 | 2.01 | 2.22 | 1.64 |
| 26 | 3.01 | Ag 87% | 0.74 | 2.04 | 2.09 | 1.63 |
| 27 | 3.09 | Ag 80% | 0.46 | 0.54 | 2.38 | 1.12 |
| 28 | 3.54 | O 71% | −0.76 | 0.49 | −0.70 | −0.32 |
| 29 | 3.66 | O 54% | −0.62 | −0.32 | 0.28 | −0.22 |
| 30 | 3.78 | O 55% | −0.30 | −0.45 | −0.40 | −0.38 |
| 31 | 3.86 | O 59% | −0.52 | −0.25 | 0.12 | −0.22 |
| 32 | 3.93 | O 72% | −0.36 | 0.80 | −0.15 | 0.10 |
| 33 | 4.03 | O 68% | −0.98 | −0.14 | 0.23 | −0.30 |
| 34 | 4.18 | O 68% | −0.07 | 0.22 | 1.01 | 0.39 |
| 35 | 4.25 | O 69% | −0.60 | 0.37 | 0.15 | −0.03 |
| 36 | 4.73 | O 70% | 0.70 | 3.70 | 0.56 | 1.65 |
| 37 | 4.80 | O 70% | 0.64 | 3.30 | 0.67 | 1.53 |
| 38 | 5.46 | O 68% | 0.95 | 4.77 | 0.27 | 2.00 |
| 39 | 5.75 | O 84% | −0.48 | 0.49 | 0.32 | 0.11 |
| 40 | 5.90 | O 86% | −0.55 | 0.71 | 0.38 | 0.18 |
| 41 | 5.98 | O 85% | −0.54 | 0.41 | 0.59 | 0.15 |
| 42 | 6.07 | O 76% | 0.65 | 4.43 | 0.05 | 1.71 |
| 43 | 6.23 | O 85% | −0.49 | 0.29 | 0.84 | 0.21 |
| 44 | 6.44 | O 79% | 0.13 | 2.32 | 0.38 | 0.95 |
| 45 | 6.51 | O 82% | 0.03 | 2.05 | 0.43 | 0.83 |
| 46 | 6.72 | O 90% | −0.53 | 0.65 | 0.67 | 0.26 |
| 47 | 7.12 | O 84% | −0.51 | 0.36 | 0.72 | 0.19 |
| 48 | 7.35 | O 86% | −0.33 | 0.55 | 0.56 | 0.26 |
| 49 | 7.47 | O 87% | 0.39 | 0.90 | 0.36 | 0.55 |
| 50 | 7.49 | O 88% | 0.38 | 0.95 | 0.70 | 0.68 |
| 51 | 8.18 | O 83% | 0.37 | 0.65 | −0.04 | 0.32 |
| 52 | 8.29 | O 87% | 0.53 | 0.88 | 0.71 | 0.71 |
| 53 | 8.44 | O 81% | 0.62 | 2.42 | 0.17 | 1.07 |
| 54 | 8.70 | O 90% | 0.89 | 3.59 | 0.33 | 1.60 |
| 55 | 9.16 | O 80% | 0.56 | 2.24 | 0.39 | 1.07 |
| 56 | 9.29 | O 87% | 0.80 | 3.02 | 0.44 | 1.42 |
| 57 | 10.52 | O 52% | 0.48 | 0.50 | 1.96 | 0.98 |
| 58 | 10.69 | O 53% | 0.41 | 0.43 | 1.53 | 0.79 |
| 59 | 10.84 | Li 74% | 0.56 | 1.27 | 2.63 | 1.49 |
| 60 | 10.91 | Li 76% | 0.62 | 1.68 | 2.65 | 1.65 |
| 61 | 10.99 | Li 80% | 0.76 | 1.40 | 2.80 | 1.66 |
| 62 | 11.08 | Li 78% | 0.60 | 1.63 | 2.41 | 1.54 |
| 63 | 11.95 | Li 72% | 0.61 | 0.53 | 1.71 | 0.95 |
| 64 | 12.22 | Li 65% | 0.47 | 0.48 | 1.46 | 0.80 |
| 65 | 12.35 | O 82% | 0.37 | −0.07 | 1.94 | 0.74 |
| 66 | 12.50 | O 81% | 0.29 | 0.07 | 1.95 | 0.77 |
| 67 | 12.83 | O 82% | 0.50 | 0.04 | 2.43 | 0.99 |
| 68 | 12.96 | O 86% | 0.42 | 0.08 | 2.54 | 1.01 |
| 69 | 13.73 | O 86% | 0.34 | 0.25 | 1.08 | 0.56 |
| 70 | 13.84 | O 66% | 0.48 | 0.35 | 1.22 | 0.69 |
| 71 | 14.37 | O 50% | 0.43 | 0.19 | 2.79 | 1.14 |
| 72 | 14.46 | Li 61% | 1.06 | 0.69 | 1.41 | 1.05 |
| 73 | 14.63 | O 49% | 0.56 | 0.48 | 1.65 | 0.90 |
| 74 | 14.73 | O 69% | 0.40 | 0.14 | 1.91 | 0.82 |
| 75 | 14.80 | O 75% | 0.29 | 0.05 | 2.07 | 0.80 |
| 76 | 14.83 | O 80% | 0.24 | −0.02 | 2.29 | 0.84 |
| 77 | 14.96 | O 57% | 0.86 | 0.39 | 1.14 | 0.79 |
| 78 | 14.97 | O 47% | 1.14 | 0.48 | 1.37 | 1.00 |
| 79 | 15.11 | Li 44% | 1.10 | 0.55 | 1.40 | 1.02 |
| 80 | 15.12 | O 60% | 0.50 | 0.20 | 1.49 | 0.73 |
| 81 | 15.35 | Li 43% | 1.19 | 0.67 | 0.92 | 0.93 |
| 82 | 15.48 | Li 54% | 1.11 | 0.65 | 0.81 | 0.85 |
| 83 | 15.62 | Li 44% | 1.06 | 0.82 | 1.17 | 1.02 |
| 84 | 15.82 | O 62% | 0.52 | 0.29 | 1.53 | 0.78 |
| 85 | 15.92 | Li 56% | 1.14 | 0.79 | 0.81 | 0.92 |
| 86 | 16.03 | Li 56% | 1.13 | 0.75 | 0.86 | 0.91 |
| 87 | 16.30 | Li 37% | 1.00 | 0.57 | 1.03 | 0.87 |
| 88 | 16.38 | Li 57% | 1.30 | 0.83 | 1.18 | 1.10 |
| 89 | 16.53 | O 52% | 0.72 | 0.51 | 1.48 | 0.90 |
| 90 | 16.59 | Li 64% | 1.20 | 1.04 | 1.19 | 1.14 |
| 91 | 16.74 | Li 67% | 1.30 | 1.16 | 1.38 | 1.28 |
| 92 | 16.78 | Li 69% | 1.38 | 1.07 | 1.53 | 1.33 |
| 93 | 16.83 | Li 64% | 1.26 | 1.00 | 1.40 | 1.22 |
| 94 | 16.86 | Li 70% | 1.31 | 1.07 | 1.39 | 1.25 |
| 95 | 16.99 | Li 62% | 1.16 | 0.87 | 1.30 | 1.11 |
| 96 | 17.26 | Li 44% | 0.76 | 0.61 | 0.85 | 0.74 |
| 97 | 17.41 | H 44% | 0.71 | 0.85 | 0.58 | 0.71 |
| 98 | 17.68 | H 43% | 0.53 | 0.49 | 0.73 | 0.58 |
| 99 | 18.04 | H 65% | 0.30 | 0.41 | 0.21 | 0.31 |
| 100 | 18.38 | H 71% | 0.29 | 0.30 | 0.31 | 0.30 |
| 101 | 18.99 | H 61% | 0.38 | 0.49 | 0.14 | 0.33 |
| 102 | 19.28 | H 63% | 0.45 | 0.52 | 0.17 | 0.38 |
| 103 | 19.33 | H 65% | 0.38 | 0.36 | 0.23 | 0.32 |
| 104 | 19.38 | H 60% | 0.62 | 0.59 | 0.28 | 0.49 |
| 105 | 22.14 | H 95% | −0.59 | 1.94 | −0.45 | 0.30 |
| 106 | 22.23 | H 96% | −0.63 | 2.30 | −0.46 | 0.40 |
| 107 | 22.48 | H 95% | −0.62 | 2.00 | −0.43 | 0.32 |
| 108 | 22.55 | H 95% | −0.60 | 2.00 | −0.32 | 0.36 |
| 109 | 22.98 | H 95% | −0.56 | 1.86 | −0.07 | 0.41 |
| 110 | 23.15 | H 95% | −0.59 | 1.99 | 0.08 | 0.49 |
| 111 | 23.16 | H 95% | −0.66 | 2.03 | 0.07 | 0.48 |
| 112 | 23.37 | H 95% | −0.62 | 2.03 | −0.01 | 0.47 |
| 113 | 26.17 | H 94% | 0.22 | −0.26 | −0.14 | −0.06 |
| 114 | 26.29 | H 95% | −0.02 | −0.21 | −0.22 | −0.15 |
| 115 | 26.46 | H 95% | 0.34 | −0.17 | 0.09 | 0.09 |
| 116 | 26.60 | H 94% | 0.20 | −0.09 | −0.06 | 0.02 |
| 117 | 26.74 | H 93% | 0.58 | −0.10 | 0.31 | 0.26 |
| 118 | 26.77 | H 94% | 0.09 | 0.02 | −0.09 | 0.00 |
| 119 | 26.86 | H 94% | 0.22 | 0.11 | 0.00 | 0.11 |
| 120 | 27.08 | H 93% | 0.17 | −0.11 | 0.15 | 0.07 |
| 121 | 29.03 | H 96% | 0.13 | 1.20 | −0.31 | 0.34 |
| 122 | 29.16 | H 96% | 0.08 | 1.23 | −0.26 | 0.35 |
| 123 | 29.64 | H 95% | 0.12 | 1.14 | −0.14 | 0.37 |
| 124 | 30.47 | H 92% | 0.13 | 0.97 | −0.03 | 0.36 |
| 125 | 30.81 | H 93% | 0.18 | 0.96 | −0.04 | 0.37 |
| 126 | 30.96 | H 93% | 0.19 | 1.10 | −0.09 | 0.40 |
| 127 | 31.04 | H 93% | 0.16 | 1.11 | −0.01 | 0.42 |
| 128 | 31.18 | H 94% | 0.14 | 1.19 | −0.01 | 0.44 |
| 129 | 109.07 | H 94% | 0.07 | −0.45 | 0.13 | −0.08 |
| 130 | 109.26 | H 94% | 0.07 | −0.42 | 0.14 | −0.07 |
| 131 | 109.44 | H 94% | 0.07 | −0.40 | 0.15 | −0.06 |
| 132 | 109.52 | H 94% | 0.07 | −0.36 | 0.16 | −0.04 |
| 133 | 109.54 | H 94% | 0.07 | −0.36 | 0.16 | −0.04 |
| 134 | 109.69 | H 94% | 0.08 | −0.34 | 0.16 | −0.04 |
| 135 | 109.77 | H 94% | 0.08 | −0.33 | 0.17 | −0.03 |
| 136 | 110.21 | H 94% | 0.09 | −0.31 | 0.17 | −0.02 |
| 137 | 111.35 | H 94% | −0.10 | 0.04 | 0.05 | 0.00 |
| 138 | 111.54 | H 94% | −0.10 | 0.03 | 0.07 | 0.00 |
| 139 | 111.54 | H 94% | −0.09 | 0.05 | 0.06 | 0.01 |
| 140 | 111.57 | H 94% | −0.12 | 0.03 | 0.06 | −0.01 |
| 141 | 111.63 | H 94% | −0.06 | 0.03 | 0.09 | 0.02 |
| 142 | 111.66 | H 94% | −0.12 | 0.04 | 0.04 | −0.01 |
| 143 | 111.67 | H 94% | −0.06 | 0.04 | 0.10 | 0.03 |
| 144 | 111.70 | H 94% | −0.10 | 0.03 | 0.07 | 0.00 |

Over the whole mesh, with the branches numbered by frequency at each wave vector:

| Branch | Range (THz) | Mean γ | Its standard deviation | Heat capacity at 300 K (k) | Mostly |
| --- | --- | --- | --- | --- | --- |
| 1 | 0.26 to 1.66 | 0.66 | 0.62 | 0.997 | Ag 81% |
| 2 | 0.35 to 1.70 | 0.75 | 0.58 | 0.996 | Ag 83% |
| 3 | 0.59 to 1.83 | 0.93 | 0.58 | 0.995 | Ag 83% |
| 4 | 0.68 to 1.87 | 0.97 | 0.60 | 0.995 | Ag 85% |
| 5 | 0.99 to 1.96 | 1.13 | 0.53 | 0.994 | Ag 83% |
| 6 | 1.07 to 2.03 | 1.02 | 0.56 | 0.994 | Ag 84% |
| 7 | 1.33 to 2.14 | 1.28 | 0.47 | 0.993 | Ag 86% |
| 8 | 1.38 to 2.18 | 1.30 | 0.44 | 0.992 | Ag 88% |
| 9 | 1.57 to 2.22 | 1.32 | 0.44 | 0.992 | Ag 91% |
| 10 | 1.59 to 2.24 | 1.39 | 0.47 | 0.992 | Ag 91% |
| 11 | 1.72 to 2.32 | 1.37 | 0.54 | 0.991 | Ag 91% |
| 12 | 1.76 to 2.36 | 1.44 | 0.46 | 0.991 | Ag 91% |
| 13 | 1.77 to 2.39 | 1.40 | 0.45 | 0.990 | Ag 90% |
| 14 | 1.89 to 2.42 | 1.43 | 0.41 | 0.990 | Ag 88% |
| 15 | 1.97 to 2.46 | 1.22 | 0.49 | 0.989 | Ag 84% |
| 16 | 2.07 to 2.48 | 1.20 | 0.36 | 0.988 | Ag 82% |
| 17 | 2.12 to 2.59 | 1.13 | 0.36 | 0.987 | Ag 80% |
| 18 | 2.21 to 2.66 | 1.16 | 0.42 | 0.987 | Ag 76% |
| 19 | 2.38 to 2.75 | 1.46 | 0.46 | 0.986 | Ag 83% |
| 20 | 2.46 to 2.77 | 1.67 | 0.40 | 0.985 | Ag 87% |
| 21 | 2.52 to 2.82 | 1.57 | 0.45 | 0.984 | Ag 85% |
| 22 | 2.60 to 2.90 | 1.51 | 0.42 | 0.983 | Ag 83% |
| 23 | 2.73 to 2.94 | 1.78 | 0.39 | 0.983 | Ag 87% |
| 24 | 2.79 to 2.95 | 1.85 | 0.43 | 0.982 | Ag 89% |
| 25 | 2.87 to 4.11 | 0.58 | 0.86 | 0.976 | O 51% |
| 26 | 2.90 to 4.23 | 0.45 | 0.53 | 0.972 | O 62% |
| 27 | 2.97 to 4.46 | 0.47 | 0.42 | 0.968 | O 65% |
| 28 | 3.07 to 4.70 | 0.40 | 0.30 | 0.964 | O 69% |
| 29 | 3.22 to 5.09 | 0.50 | 0.36 | 0.960 | O 70% |
| 30 | 3.37 to 5.29 | 0.53 | 0.36 | 0.958 | O 70% |
| 31 | 3.80 to 5.37 | 0.59 | 0.32 | 0.954 | O 71% |
| 32 | 3.95 to 5.48 | 0.56 | 0.28 | 0.950 | O 73% |
| 33 | 4.05 to 5.60 | 0.57 | 0.29 | 0.946 | O 74% |
| 34 | 4.20 to 5.77 | 0.56 | 0.24 | 0.943 | O 75% |
| 35 | 4.30 to 6.01 | 0.60 | 0.23 | 0.939 | O 76% |
| 36 | 4.44 to 6.19 | 0.84 | 0.39 | 0.936 | O 77% |
| 37 | 4.70 to 6.40 | 0.72 | 0.41 | 0.931 | O 76% |
| 38 | 5.02 to 6.61 | 0.79 | 0.45 | 0.927 | O 76% |
| 39 | 5.25 to 6.68 | 0.62 | 0.24 | 0.923 | O 78% |
| 40 | 5.62 to 6.87 | 0.61 | 0.20 | 0.918 | O 78% |
| 41 | 5.74 to 6.95 | 0.56 | 0.23 | 0.916 | O 78% |
| 42 | 5.91 to 7.24 | 0.59 | 0.22 | 0.912 | O 78% |
| 43 | 5.99 to 7.30 | 0.64 | 0.22 | 0.909 | O 77% |
| 44 | 6.06 to 7.41 | 0.81 | 0.26 | 0.906 | O 77% |
| 45 | 6.57 to 7.70 | 0.64 | 0.26 | 0.897 | O 80% |
| 46 | 6.71 to 7.83 | 0.59 | 0.28 | 0.892 | O 81% |
| 47 | 7.01 to 8.07 | 0.62 | 0.28 | 0.885 | O 80% |
| 48 | 7.18 to 8.32 | 0.63 | 0.27 | 0.879 | O 81% |
| 49 | 7.50 to 9.39 | 0.81 | 0.11 | 0.862 | O 79% |
| 50 | 7.53 to 9.43 | 0.87 | 0.20 | 0.860 | O 80% |
| 51 | 8.10 to 9.56 | 0.81 | 0.17 | 0.854 | O 80% |
| 52 | 8.26 to 9.62 | 0.92 | 0.22 | 0.850 | O 82% |
| 53 | 8.33 to 9.67 | 0.90 | 0.12 | 0.848 | O 81% |
| 54 | 8.50 to 9.81 | 1.06 | 0.22 | 0.843 | O 83% |
| 55 | 8.75 to 9.88 | 1.06 | 0.10 | 0.836 | O 82% |
| 56 | 8.94 to 10.04 | 1.22 | 0.14 | 0.832 | O 84% |
| 57 | 10.55 to 10.88 | 1.32 | 0.22 | 0.786 | Li 66% |
| 58 | 10.67 to 10.94 | 1.42 | 0.28 | 0.782 | Li 69% |
| 59 | 10.83 to 10.97 | 1.57 | 0.10 | 0.780 | Li 76% |
| 60 | 10.90 to 11.10 | 1.50 | 0.10 | 0.777 | Li 74% |
| 61 | 10.95 to 11.46 | 1.13 | 0.32 | 0.773 | Li 57% |
| 62 | 11.06 to 11.53 | 1.09 | 0.28 | 0.769 | Li 55% |
| 63 | 11.44 to 12.00 | 0.87 | 0.08 | 0.754 | Li 53% |
| 64 | 11.58 to 12.15 | 0.79 | 0.05 | 0.750 | Li 50% |
| 65 | 12.27 to 12.53 | 0.84 | 0.11 | 0.729 | O 80% |
| 66 | 12.35 to 12.62 | 0.85 | 0.09 | 0.726 | O 81% |
| 67 | 12.40 to 12.86 | 0.94 | 0.07 | 0.721 | O 80% |
| 68 | 12.49 to 12.93 | 0.94 | 0.08 | 0.718 | O 82% |
| 69 | 12.59 to 14.13 | 0.88 | 0.16 | 0.695 | O 67% |
| 70 | 12.66 to 14.34 | 0.84 | 0.11 | 0.692 | O 69% |
| 71 | 12.71 to 14.59 | 0.93 | 0.12 | 0.687 | O 63% |
| 72 | 12.78 to 14.62 | 1.04 | 0.08 | 0.681 | O 51% |
| 73 | 13.95 to 14.71 | 1.10 | 0.16 | 0.658 | Li 45% |
| 74 | 14.15 to 14.83 | 1.12 | 0.20 | 0.654 | O 48% |
| 75 | 14.23 to 14.94 | 1.13 | 0.22 | 0.651 | O 47% |
| 76 | 14.28 to 15.01 | 1.12 | 0.24 | 0.649 | O 46% |
| 77 | 14.47 to 15.15 | 0.93 | 0.08 | 0.643 | O 59% |
| 78 | 14.52 to 15.28 | 0.92 | 0.09 | 0.639 | O 58% |
| 79 | 14.59 to 15.31 | 0.92 | 0.11 | 0.637 | O 58% |
| 80 | 14.66 to 15.36 | 0.93 | 0.10 | 0.635 | O 56% |
| 81 | 14.80 to 15.46 | 0.95 | 0.06 | 0.630 | O 55% |
| 82 | 14.84 to 15.59 | 0.94 | 0.07 | 0.628 | O 56% |
| 83 | 14.89 to 15.69 | 0.99 | 0.11 | 0.625 | O 50% |
| 84 | 14.98 to 15.87 | 0.94 | 0.09 | 0.620 | O 54% |
| 85 | 15.38 to 15.97 | 0.90 | 0.08 | 0.611 | Li 41% |
| 86 | 15.49 to 16.09 | 0.88 | 0.09 | 0.607 | Li 41% |
| 87 | 15.64 to 16.28 | 0.82 | 0.10 | 0.602 | O 40% |
| 88 | 15.66 to 16.46 | 0.83 | 0.07 | 0.597 | O 38% |
| 89 | 15.80 to 16.55 | 0.92 | 0.11 | 0.591 | Li 46% |
| 90 | 15.86 to 16.69 | 0.98 | 0.11 | 0.588 | Li 49% |
| 91 | 15.90 to 16.76 | 0.96 | 0.15 | 0.585 | Li 49% |
| 92 | 15.99 to 16.83 | 0.94 | 0.18 | 0.582 | Li 49% |
| 93 | 16.14 to 16.93 | 1.07 | 0.12 | 0.576 | Li 63% |
| 94 | 16.24 to 17.00 | 1.13 | 0.10 | 0.573 | Li 67% |
| 95 | 16.29 to 17.17 | 1.17 | 0.05 | 0.569 | Li 68% |
| 96 | 16.39 to 17.28 | 1.13 | 0.06 | 0.565 | Li 65% |
| 97 | 17.43 to 18.40 | 0.42 | 0.13 | 0.522 | H 54% |
| 98 | 17.64 to 18.48 | 0.37 | 0.09 | 0.518 | H 57% |
| 99 | 17.94 to 18.62 | 0.35 | 0.07 | 0.512 | H 59% |
| 100 | 18.10 to 18.75 | 0.29 | 0.11 | 0.506 | H 60% |
| 101 | 18.80 to 19.21 | 0.33 | 0.05 | 0.488 | H 55% |
| 102 | 18.95 to 19.33 | 0.31 | 0.07 | 0.481 | H 58% |
| 103 | 19.25 to 19.49 | 0.36 | 0.06 | 0.475 | H 59% |
| 104 | 19.37 to 19.64 | 0.34 | 0.08 | 0.470 | H 59% |
| 105 | 22.21 to 25.83 | 0.36 | 0.03 | 0.324 | H 94% |
| 106 | 22.30 to 25.92 | 0.39 | 0.01 | 0.322 | H 94% |
| 107 | 22.51 to 26.05 | 0.39 | 0.03 | 0.319 | H 94% |
| 108 | 22.54 to 26.19 | 0.44 | 0.04 | 0.316 | H 94% |
| 109 | 23.01 to 26.35 | 0.44 | 0.02 | 0.311 | H 94% |
| 110 | 23.16 to 26.44 | 0.47 | 0.02 | 0.308 | H 93% |
| 111 | 23.19 to 26.61 | 0.49 | 0.02 | 0.304 | H 92% |
| 112 | 23.38 to 26.90 | 0.50 | 0.02 | 0.297 | H 93% |
| 113 | 26.19 to 28.13 | 0.00 | 0.04 | 0.252 | H 95% |
| 114 | 26.30 to 28.25 | −0.04 | 0.07 | 0.250 | H 95% |
| 115 | 26.48 to 28.37 | 0.22 | 0.09 | 0.246 | H 95% |
| 116 | 26.56 to 28.59 | 0.11 | 0.05 | 0.243 | H 95% |
| 117 | 26.74 to 29.04 | 0.14 | 0.11 | 0.236 | H 94% |
| 118 | 26.79 to 29.12 | 0.18 | 0.08 | 0.235 | H 94% |
| 119 | 26.84 to 29.46 | 0.24 | 0.07 | 0.232 | H 93% |
| 120 | 27.09 to 29.51 | 0.18 | 0.09 | 0.227 | H 93% |
| 121 | 29.06 to 29.60 | 0.35 | 0.03 | 0.206 | H 95% |
| 122 | 29.15 to 29.70 | 0.35 | 0.02 | 0.203 | H 95% |
| 123 | 29.49 to 29.90 | 0.37 | 0.02 | 0.199 | H 94% |
| 124 | 29.60 to 30.39 | 0.37 | 0.02 | 0.196 | H 94% |
| 125 | 29.91 to 30.92 | 0.36 | 0.03 | 0.185 | H 94% |
| 126 | 30.02 to 31.00 | 0.41 | 0.01 | 0.184 | H 94% |
| 127 | 30.12 to 31.15 | 0.43 | 0.02 | 0.182 | H 94% |
| 128 | 30.37 to 31.22 | 0.42 | 0.01 | 0.180 | H 94% |
| 129 | 108.75 to 109.12 | −0.09 | 0.01 | 0.000 | H 94% |
| 130 | 109.03 to 109.29 | −0.08 | 0.00 | 0.000 | H 94% |
| 131 | 109.10 to 109.52 | −0.07 | 0.01 | 0.000 | H 94% |
| 132 | 109.26 to 109.59 | −0.05 | 0.00 | 0.000 | H 94% |
| 133 | 109.27 to 109.71 | −0.05 | 0.00 | 0.000 | H 94% |
| 134 | 109.30 to 109.81 | −0.04 | 0.00 | 0.000 | H 94% |
| 135 | 109.36 to 109.99 | −0.04 | 0.01 | 0.000 | H 94% |
| 136 | 109.40 to 110.19 | −0.03 | 0.01 | 0.000 | H 94% |
| 137 | 111.36 to 111.73 | 0.01 | 0.01 | 0.000 | H 94% |
| 138 | 111.54 to 111.92 | 0.01 | 0.00 | 0.000 | H 94% |
| 139 | 111.55 to 111.98 | 0.02 | 0.01 | 0.000 | H 94% |
| 140 | 111.58 to 111.99 | 0.01 | 0.01 | 0.000 | H 94% |
| 141 | 111.63 to 112.02 | 0.03 | 0.01 | 0.000 | H 94% |
| 142 | 111.67 to 112.06 | 0.00 | 0.01 | 0.000 | H 94% |
| 143 | 111.68 to 112.09 | 0.03 | 0.01 | 0.000 | H 94% |
| 144 | 111.71 to 112.13 | 0.01 | 0.01 | 0.000 | H 94% |

#### Expansion to first order

Warming at a fixed cell builds up a thermal pressure, positive in compression, whose slope with temperature is Σ c·γᵢ/V over the modes, where c is a mode's heat capacity. Letting the cell yield turns that into α = S·Σ c·γ/V. At 300 K, Cv = 1.8619 k per atom and V = 9.996 Å³ per atom, so Cv/V = 2.5717 MPa/K.

| Direction | γ, weighted by heat capacity | Thermal pressure's slope (MPa/K) | α (10⁻⁶/K) |
| --- | --- | --- | --- |
| xx | 0.907 | 2.332 | 31.17 |
| yy | 1.091 | 2.806 | 33.83 |
| zz | 0.721 | 1.853 | 3.62 |
| yz | 0.026 | 0.068 | 16.74 |
| xz | −0.032 | −0.083 | −9.47 |
| xy | −0.096 | −0.246 | −21.40 |

The first three add up to a volume coefficient of 68.6×10⁻⁶/K, and the shears are engineering strains. The tensor's principal values are 1.3, 21.9, 45.4×10⁻⁶/K. Zero-point motion alone swells the static cell by 1.86% in volume. The heat capacity at constant pressure adds T·V·α·C·α, which is 0.0394 k per atom at 300 K.

| T (K) | γ = αBV/Cv | α along a (10⁻⁶/K) | along b | along c | α volume | Volume over the static one (%) | Cp (J/(K mol of atoms)) |
| --- | --- | --- | --- | --- | --- | --- | --- |
| 30 | 1.285 | 8.59 | 4.25 | −1.46 | 11.80 | 1.873 | 1.911 |
| 40 | 1.288 | 12.11 | 7.21 | −2.17 | 17.72 | 1.888 | 2.865 |
| 50 | 1.263 | 14.72 | 9.83 | −2.80 | 22.41 | 1.908 | 3.697 |
| 75 | 1.188 | 18.95 | 15.15 | −3.81 | 31.08 | 1.976 | 5.461 |
| 100 | 1.128 | 21.58 | 19.22 | −3.86 | 37.81 | 2.062 | 7.011 |
| 125 | 1.082 | 23.56 | 22.37 | −3.19 | 43.67 | 2.164 | 8.461 |
| 150 | 1.045 | 25.22 | 24.91 | −2.21 | 48.88 | 2.280 | 9.822 |
| 200 | 0.990 | 27.88 | 28.89 | −0.27 | 57.43 | 2.546 | 12.232 |
| 250 | 0.951 | 29.80 | 32.01 | 1.13 | 63.85 | 2.850 | 14.213 |
| 300 | 0.922 | 31.16 | 34.55 | 2.03 | 68.62 | 3.182 | 15.808 |
| 350 | 0.901 | 32.13 | 36.60 | 2.61 | 72.19 | 3.535 | 17.087 |
| 400 | 0.886 | 32.84 | 38.26 | 2.97 | 74.90 | 3.903 | 18.115 |
| 450 | 0.874 | 33.37 | 39.58 | 3.21 | 76.99 | 4.283 | 18.949 |
| 500 | 0.865 | 33.77 | 40.65 | 3.37 | 78.61 | 4.672 | 19.636 |
| 600 | 0.851 | 34.32 | 42.22 | 3.56 | 80.92 | 5.470 | 20.704 |
| 700 | 0.840 | 34.68 | 43.27 | 3.67 | 82.43 | 6.287 | 21.516 |

Under 30 K the mesh is too coarse for the few modes that count. By 800 K the strain from warming has passed 1.7% in the mean or 3% in one direction, and a theory of first order gives no value.

#### The quasi-harmonic approximation over volume

At each of these volumes the cell's shape and the atoms were relaxed in the static potential, and the phonons were calculated again. Energies are in meV per atom, the static one being measured from the static minimum.

| Change (%) | Volume (Å³/atom) | Static energy | Static pressure (GPa) | Lowest mode (THz) | Mean (THz) | Phonons' free energy at 0 K | 300 K | 600 K | 900 K | In the fit |
| --- | --- | --- | --- | --- | --- | --- | --- | --- | --- | --- |
| −3.5 | 9.646 | 1.42 | 1.339 | 0.27 | 23.833 | 147.85 | 120.86 | 45.85 | −60.50 | yes |
| −2.0 | 9.796 | 0.45 | 0.737 | 0.27 | 23.741 | 147.28 | 119.91 | 44.24 | −62.85 | yes |
| −1.0 | 9.896 | 0.11 | 0.359 | 0.26 | 23.688 | 146.95 | 119.36 | 43.28 | −64.25 | yes |
| 0.0 | 9.996 | 0.00 | 0.000 | 0.26 | 23.625 | 146.56 | 118.69 | 42.12 | −65.93 | yes |
| 1.0 | 10.096 | 0.10 | −0.333 | 0.25 | 23.559 | 146.15 | 117.99 | 40.92 | −67.68 | yes |
| 2.0 | 10.196 | 0.41 | −0.646 | 0.25 | 23.497 | 145.76 | 117.32 | 39.75 | −69.38 | yes |
| 3.5 | 10.346 | 1.22 | −1.076 | 0.25 | 23.406 | 145.20 | 116.33 | 38.03 | −71.89 | yes |
| 5.0 | 10.496 | 2.41 | −1.461 | 0.24 | 23.320 | 144.66 | 115.37 | 36.37 | −74.32 | yes |
| 7.0 | 10.696 | 4.52 | −1.907 | 0.23 | 23.208 | 143.97 | 114.11 | 34.16 | −77.56 | yes |
| 9.5 | 10.945 | 7.86 | −2.360 | 0.22 | 23.077 | 143.16 | 112.58 | 31.45 | −81.53 | yes |

The static energy is fitted by a third-order Birch–Murnaghan curve, which gives the calculated pressures within 0.03 GPa, and the phonons' free energy by a parabola, which misses it at 300 K by at most 0.082 meV per atom. Their sum F is least at the equilibrium volume. There B = V·∂²F/∂V², α = (∂s/∂V)/B with s the entropy, and Cp = Cv + T·V·B·α².

| T (K) | Volume (Å³/atom) | B (GPa) | α volume (10⁻⁶/K) | The same to first order | Cp (J/(K mol of atoms)) |
| --- | --- | --- | --- | --- | --- |
| 0 | 10.1782 | 31.7 | 0.0 | 0.0 | 0.000 |
| 50 | 10.1830 | 31.5 | 24.3 | 22.4 | 3.778 |
| 75 | 10.1905 | 31.3 | 33.6 | 31.1 | 5.549 |
| 100 | 10.2003 | 31.1 | 41.0 | 37.8 | 7.113 |
| 125 | 10.2113 | 30.8 | 47.7 | 43.7 | 8.578 |
| 150 | 10.2243 | 30.6 | 53.7 | 48.9 | 9.954 |
| 200 | 10.2548 | 29.9 | 64.4 | 57.4 | 12.386 |
| 250 | 10.2902 | 29.2 | 73.2 | 63.8 | 14.382 |
| 300 | 10.3299 | 28.5 | 80.7 | 68.6 | 15.992 |
| 350 | 10.3734 | 27.7 | 87.4 | 72.2 | 17.290 |
| 400 | 10.4205 | 26.8 | 93.5 | 74.9 | 18.343 |
| 450 | 10.4709 | 25.9 | 99.4 | 77.0 | 19.213 |
| 500 | 10.5245 | 25.0 | 105.2 | 78.6 | 19.947 |
| 600 | 10.6421 | 23.2 | 117.3 | 80.9 | 21.154 |
| 700 | 10.7749 | 21.2 | 131.0 | 82.4 | 22.186 |
| 800 | 10.9257 | 19.1 | 147.5 | none | 23.186 |

By 900 K the least free energy has left the volumes in the fit, and no value is given.

#### Error bars

The first-order calculation was repeated with a supercell of 288 atoms, a mesh of 12×4×4 and strains of ±1.0%. Its lowest mode is 0.33 THz. At 300 K the two runs give the following.

| Run | α along a (10⁻⁶/K) | along b | along c | α volume | γ = αBV/Cv | Static B (GPa) | Cp (J/(K mol of atoms)) | Entropy (J/(K mol of atoms)) |
| --- | --- | --- | --- | --- | --- | --- | --- | --- |
| Main | 31.16 | 34.55 | 2.03 | 68.62 | 0.92 | 34.57 | 15.81 | 17.97 |
| Repeated | 30.91 | 34.44 | 1.22 | 67.31 | 0.90 | 34.54 | 15.79 | 17.98 |

The fit over volume was repeated without an outer volume.

| Fit | B (GPa) | α volume (10⁻⁶/K) |
| --- | --- | --- |
| All volumes | 28.45 | 80.70 |
| Without the smallest | 28.99 | 79.65 |
| Without the largest | 28.04 | 82.94 |

| Value | Source | Arithmetic | Change |
| --- | --- | --- | --- |
| Volume expansion, first order (10⁻⁶/K) | supercell, mesh and strain | 67.31 − 68.62 | −1.31 |
| Volume expansion, first order (10⁻⁶/K) | the two theories | 80.70 − 68.62 | 12.08 |
| Volume expansion, quasi-harmonic over volume (10⁻⁶/K) | the two theories | 68.62 − 80.70 | −12.08 |
| Volume expansion, quasi-harmonic over volume (10⁻⁶/K) | the fit's range | 82.94 − 80.70 | 2.24 |
| Grüneisen parameter, αBV/Cv | supercell, mesh and strain | 0.90 − 0.92 | −0.02 |
| Grüneisen parameter, αBV/Cv | the two theories | 12.08 × 0.0134, which is BV/Cv in 10⁶ K | 0.16 |
| Cp (J/(K mol of atoms)) | supercell, mesh and strain | 15.79 − 15.81 | −0.02 |
| Cp (J/(K mol of atoms)) | the expansion's bar | 2 × 12.15/68.62 × 0.33, which is Cp − Cv | 0.12 |
| Vibrational entropy (J/(K mol of atoms)) | supercell, mesh and strain | 17.98 − 17.97 | 0.01 |
| Static bulk modulus (GPa) | supercell, mesh and strain | 34.54 − 34.57 | −0.03 |
| Bulk modulus, quasi-harmonic over volume (GPa) | the fit's range | 28.99 − 28.45 | 0.54 |

A value's bar is the root of the sum of the squares of its changes, and at least one in the last place that is printed.

### The polymorph's values

| At 300 K | Value | Error bar | The bar covers | Spread among orderings |
| --- | --- | --- | --- | --- |
| Volume expansion, first order (10⁻⁶/K) | 71.2 | ±9.2 | supercell, mesh and strain; the two theories | 1.6 |
| Volume expansion, quasi-harmonic over volume (10⁻⁶/K) | 79.6 | ±8.5 | the two theories; the fit's range | 0.7 |
| Grüneisen parameter, αBV/Cv | 0.97 | ±0.13 | supercell, mesh and strain; the two theories | 0.03 |
| Cp (J/(K mol of atoms)) | 15.83 | ±0.09 | supercell, mesh and strain; the expansion's bar | 0.01 |
| Vibrational entropy (J/(K mol of atoms)) | 17.98 | ±0.01 | supercell, mesh and strain | 0.01 |
| Static bulk modulus (GPa) | 34.9 | ±0.1 | supercell, mesh and strain | 0.2 |
| Bulk modulus, quasi-harmonic over volume (GPa) | 28.8 | ±0.5 | the fit's range | 0.2 |
| Cp (J/(g K)) | 0.638 | ±0.004 | supercell, mesh and strain; the expansion's bar | 0.000 |
| Debye temperature of the hot limit, from the mean square frequency (K) | 2458 | not calculated | nothing | 0 |

The linear expansion of ordering F2-1 at 300 K, to first order and in 10⁻⁶/K, is:

| Run | Along a | Along b | Along c | Least principal value | Middle | Greatest |
| --- | --- | --- | --- | --- | --- | --- |
| Main | 33.6 | 33.5 | 4.1 | 3.6 | 27.7 | 40.9 |
| Repeated with other settings | 32.1 | 34.2 | 1.1 | 0.9 | 24.6 | 42.8 |

As a test, six supercells were drawn from the harmonic phonons' own distribution of displacements, with zero-point motion. This is the rms force that the harmonic constants miss in them, as a share of the whole, at the first of 100, 300 and 600 K where it passes 40%. A large share need not shift an element's mean frequency much.

| T (K) | All atoms of ordering F2-1 | H | Li | O | Ag |
| --- | --- | --- | --- | --- | --- |
| 100 | 48% | 48% | 27% | 48% | 20% |

| T (K) | All atoms of ordering F2-2 | H | Li | O | Ag |
| --- | --- | --- | --- | --- | --- |
| 100 | 49% | 49% | 28% | 49% | 20% |

Each error bar is the weighted mean of the orderings' own. No bar covers anharmonicity beyond the quasi-harmonic level or the functional's error. With the force constants interpolated between the supercell's own wave vectors, ordering F2-2 has imaginary modes down to 0.07i THz, which are left out of any sum that meets them. They may be artefacts of that interpolation. In ordering F2-1 48% of the rms force at 100 K isn't harmonic, so its values at that temperature and above are rough. In ordering F2-2 49% of the rms force at 100 K isn't harmonic, so its values at that temperature and above are rough. No separate long-range electric term is added to the phonons, so the splitting of longitudinal from transverse optical modes is missing at Γ and rough near it. Values above room temperature assume that the phase survives.

## Thermal conductivity of the lattice of polymorph F2

The phonons here are calculated in the learned interatomic potential that was used for the structure search.

Phonons carry heat in two ways. Each mode travels as a particle until it is scattered, which gives κ = Σ c·v·v·τ/V from its heat capacity c, group velocity v and lifetime τ. Where branches lie closer together than their widths, heat also passes between them like a wave. That second part, the coherence, comes from the terms of the Green–Kubo formula that join two different branches at one wave vector, each weighted by a Lorentzian of their difference in frequency with the sum of their widths. It is negligible in simple crystals, but its share grows with temperature, and it can dominate in large or soft cells. Both need the modes' widths, and so the cubic part of the energy.

Polymorph F2 is an ensemble of orderings. The values are for ordering F2-1 (P1, 48 atoms) and ordering F2-2 (P1, 48 atoms), which stand for 73% and 27% of its weight at 300 K, each for itself and for any uncalculated orderings that are assigned to it. Its values are their averages with those weights, scaled to add up to one, at every temperature, and a spread is their weighted standard deviation. Each is a periodic ordering, so disorder within a crystal isn't included.

### Ordering F2-1

The structure (48 atoms in the primitive cell) is at rest in the potential, and its harmonic constants come from a supercell of 576 atoms.

#### How anharmonic it is

Six supercells were drawn at each temperature from the harmonic phonons' own distribution of displacements, with zero-point motion and without modes under 0.3 THz. The measure is the rms of the force that the harmonic constants miss, over the rms of the whole force. Perturbation theory is taken here to be rough where that passes 0.4.

| T (K) | All atoms | H | Li | O | Ag |
| --- | --- | --- | --- | --- | --- |
| 100 | 0.476 | 0.483 | 0.270 | 0.478 | 0.196 |
| 300 | 0.500 | 0.508 | 0.338 | 0.503 | 0.272 |
| 600 | 0.601 | 0.620 | 0.434 | 0.605 | 0.371 |

#### Third-order force constants

Each atom of the primitive cell was moved by ±0.03 Å along each axis, together with each atom within 4.77 Å of it, in a supercell of 192 atoms. That took 77,472 supercells. From the force F on a third atom, Φ = −[F(+,+) − F(+,−) − F(−,+) + F(−,−)]/(4h²), where h is the step. The constants were kept for the 46,998 ordered sets of three atoms, the first in the primitive cell, that all lie within that range of one another. They should not depend on the order of the three, and averaging over the orders changed them by 0.32%. They should also sum to zero over any one atom, since moving the whole crystal costs nothing. The cut-off breaks that rule slightly, and restoring it changed them by 0.25%.

#### Widths

A mode decays into two others, or merges with one, at a rate given by the golden rule, and its width is that rate over 2π. The sum runs over a mesh of 99 wave vectors, of which 50 are distinct, with tetrahedra for the conservation of energy. Natural isotopes add a width that doesn't depend on temperature. Widths here are full widths in THz, and a lifetime is τ = 1/(2π × width). These are the optical modes at Γ. The rule fails for a mode that is wider than its frequency, and overstates the isotopes' width in a flat branch. No separate long-range electric term is added to the phonons, so the splitting of longitudinal from transverse optical modes is missing at Γ and rough near it.

| Mode | THz | Width at 100 K | 300 K | 600 K | From isotopes | Lifetime at 300 K (ps) |
| --- | --- | --- | --- | --- | --- | --- |
| 4 | 0.65 | 0.0030 | 0.0118 | 0.0252 | 0.0000 | 13.5 |
| 5 | 1.27 | 0.0019 | 0.0071 | 0.0148 | 0.0000 | 22.3 |
| 6 | 1.39 | 0.0032 | 0.0123 | 0.0258 | 0.0001 | 12.9 |
| 7 | 1.44 | 0.0027 | 0.0110 | 0.0232 | 0.0001 | 14.4 |
| 8 | 1.45 | 0.0019 | 0.0074 | 0.0157 | 0.0001 | 21.3 |
| 9 | 1.51 | 0.0070 | 0.0267 | 0.0556 | 0.0000 | 5.95 |
| 10 | 1.55 | 0.0040 | 0.0137 | 0.0282 | 0.0001 | 11.5 |
| 11 | 1.56 | 0.0034 | 0.0126 | 0.0264 | 0.0001 | 12.5 |
| 12 | 1.77 | 0.0066 | 0.0247 | 0.0514 | 0.0000 | 6.43 |
| 13 | 1.81 | 0.0040 | 0.0161 | 0.0339 | 0.0004 | 9.66 |
| 14 | 1.89 | 0.0031 | 0.0124 | 0.0261 | 0.0004 | 12.4 |
| 15 | 1.95 | 0.0036 | 0.0166 | 0.0362 | 0.0002 | 9.49 |
| 16 | 1.97 | 0.0066 | 0.0277 | 0.0591 | 0.0002 | 5.71 |
| 17 | 2.22 | 0.0036 | 0.0164 | 0.0356 | 0.0002 | 9.60 |
| 18 | 2.35 | 0.0064 | 0.0280 | 0.0610 | 0.0002 | 5.65 |
| 19 | 2.39 | 0.0056 | 0.0237 | 0.0505 | 0.0004 | 6.62 |
| 20 | 2.42 | 0.0040 | 0.0161 | 0.0345 | 0.0004 | 9.62 |
| 21 | 2.46 | 0.0045 | 0.0193 | 0.0421 | 0.0002 | 8.15 |
| 22 | 2.71 | 0.0095 | 0.0564 | 0.1301 | 0.0006 | 2.79 |
| 23 | 2.92 | 0.0090 | 0.0425 | 0.0940 | 0.0007 | 3.68 |
| 24 | 2.97 | 0.0072 | 0.0252 | 0.0524 | 0.0003 | 6.24 |
| 25 | 3.00 | 0.0073 | 0.0373 | 0.0847 | 0.0001 | 4.25 |
| 26 | 3.01 | 0.0084 | 0.0434 | 0.0986 | 0.0001 | 3.65 |
| 27 | 3.10 | 0.0111 | 0.0624 | 0.1412 | 0.0001 | 2.55 |
| 28 | 3.44 | 0.0168 | 0.0702 | 0.1516 | 0.0001 | 2.26 |
| 29 | 3.65 | 0.0126 | 0.0435 | 0.0919 | 0.0002 | 3.64 |
| 30 | 3.75 | 0.0102 | 0.0388 | 0.0836 | 0.0002 | 4.08 |
| 31 | 3.93 | 0.0171 | 0.0581 | 0.1208 | 0.0003 | 2.72 |
| 32 | 3.98 | 0.0224 | 0.0822 | 0.1748 | 0.0003 | 1.93 |
| 33 | 4.03 | 0.0205 | 0.0738 | 0.1566 | 0.0004 | 2.15 |
| 34 | 4.08 | 0.0280 | 0.0951 | 0.1982 | 0.0003 | 1.67 |
| 35 | 4.27 | 0.0269 | 0.0949 | 0.2003 | 0.0004 | 1.67 |
| 36 | 4.71 | 0.0863 | 0.3332 | 0.6952 | 0.0005 | 0.477 |
| 37 | 4.87 | 0.0182 | 0.0641 | 0.1356 | 0.0005 | 2.46 |
| 38 | 5.42 | 0.0479 | 0.1761 | 0.3676 | 0.0007 | 0.900 |
| 39 | 5.74 | 0.0207 | 0.0748 | 0.1577 | 0.0007 | 2.11 |
| 40 | 5.76 | 0.0305 | 0.1092 | 0.2310 | 0.0007 | 1.45 |
| 41 | 5.97 | 0.0227 | 0.0825 | 0.1753 | 0.0008 | 1.91 |
| 42 | 6.05 | 0.0733 | 0.2668 | 0.5565 | 0.0008 | 0.595 |
| 43 | 6.22 | 0.0224 | 0.0783 | 0.1664 | 0.0006 | 2.02 |
| 44 | 6.43 | 0.0388 | 0.1483 | 0.3153 | 0.0005 | 1.07 |
| 45 | 6.51 | 0.0627 | 0.2298 | 0.4834 | 0.0007 | 0.690 |
| 46 | 6.72 | 0.0296 | 0.1255 | 0.2773 | 0.0005 | 1.26 |
| 47 | 7.10 | 0.0217 | 0.0854 | 0.1839 | 0.0007 | 1.85 |
| 48 | 7.35 | 0.0232 | 0.0995 | 0.2229 | 0.0007 | 1.59 |
| 49 | 7.49 | 0.0271 | 0.1304 | 0.2919 | 0.0004 | 1.22 |
| 50 | 7.52 | 0.0263 | 0.1154 | 0.2567 | 0.0004 | 1.37 |
| 51 | 8.24 | 0.0390 | 0.1710 | 0.3812 | 0.0009 | 0.926 |
| 52 | 8.32 | 0.0313 | 0.1369 | 0.3024 | 0.0009 | 1.15 |
| 53 | 8.45 | 0.1042 | 0.3743 | 0.8007 | 0.0014 | 0.424 |
| 54 | 8.66 | 0.1155 | 0.3686 | 0.7667 | 0.0004 | 0.431 |
| 55 | 9.19 | 0.1381 | 0.3965 | 0.8090 | 0.0016 | 0.400 |
| 56 | 9.27 | 0.1299 | 0.4054 | 0.8426 | 0.0008 | 0.392 |
| 57 | 10.50 | 0.0630 | 0.1769 | 0.3586 | 0.0000 | 0.900 |
| 58 | 10.68 | 0.0698 | 0.1855 | 0.3718 | 0.0167 | 0.787 |
| 59 | 10.89 | 0.1163 | 0.3847 | 0.8017 | 0.5315 | 0.174 |
| 60 | 11.00 | 0.1328 | 0.4312 | 0.9118 | 0.6170 | 0.152 |
| 61 | 11.09 | 0.1068 | 0.3407 | 0.7078 | 0.5520 | 0.178 |
| 62 | 11.18 | 0.1528 | 0.4788 | 0.9899 | 0.3842 | 0.184 |
| 63 | 11.96 | 0.1225 | 0.3406 | 0.6890 | 0.0615 | 0.396 |
| 64 | 12.25 | 0.0890 | 0.2699 | 0.5556 | 0.0068 | 0.575 |
| 65 | 12.35 | 0.2338 | 0.8474 | 1.7709 | 0.0044 | 0.187 |
| 66 | 12.53 | 0.1921 | 0.7375 | 1.5469 | 0.0073 | 0.214 |
| 67 | 12.84 | 0.2092 | 0.6982 | 1.4361 | 0.0049 | 0.226 |
| 68 | 12.99 | 0.2257 | 0.7503 | 1.5428 | 0.0020 | 0.212 |
| 69 | 13.69 | 0.1262 | 0.3221 | 0.6442 | 0.0019 | 0.491 |
| 70 | 13.82 | 0.1566 | 0.4310 | 0.8765 | 0.0020 | 0.368 |
| 71 | 14.39 | 0.2088 | 0.5430 | 1.0745 | 0.0215 | 0.282 |
| 72 | 14.54 | 0.1263 | 0.3336 | 0.6802 | 0.0742 | 0.390 |
| 73 | 14.67 | 0.1578 | 0.3872 | 0.7720 | 0.0389 | 0.374 |
| 74 | 14.77 | 0.2079 | 0.4908 | 0.9559 | 0.0101 | 0.318 |
| 75 | 14.80 | 0.2070 | 0.4863 | 0.9448 | 0.0056 | 0.324 |
| 76 | 14.83 | 0.2083 | 0.4917 | 0.9565 | 0.0042 | 0.321 |
| 77 | 14.99 | 0.2132 | 0.4970 | 0.9683 | 0.0517 | 0.290 |
| 78 | 15.02 | 0.1544 | 0.3657 | 0.7186 | 0.0358 | 0.396 |
| 79 | 15.13 | 0.2064 | 0.4745 | 0.9254 | 0.0187 | 0.323 |
| 80 | 15.22 | 0.2659 | 0.6685 | 1.3340 | 0.0476 | 0.222 |
| 81 | 15.51 | 0.1459 | 0.3775 | 0.7618 | 0.0688 | 0.357 |
| 82 | 15.59 | 0.1625 | 0.3934 | 0.7839 | 0.0548 | 0.355 |
| 83 | 15.74 | 0.2475 | 0.5414 | 1.0436 | 0.0430 | 0.272 |
| 84 | 15.86 | 0.1665 | 0.3839 | 0.7547 | 0.0703 | 0.350 |
| 85 | 15.94 | 0.1571 | 0.3772 | 0.7453 | 0.0697 | 0.356 |
| 86 | 16.08 | 0.1416 | 0.3456 | 0.6894 | 0.1081 | 0.351 |
| 87 | 16.30 | 0.1789 | 0.4520 | 0.9037 | 0.1462 | 0.266 |
| 88 | 16.41 | 0.1889 | 0.4700 | 0.9387 | 0.1579 | 0.253 |
| 89 | 16.55 | 0.1247 | 0.2894 | 0.5686 | 0.1988 | 0.326 |
| 90 | 16.58 | 0.1962 | 0.4444 | 0.8586 | 0.0362 | 0.331 |
| 91 | 16.60 | 0.1383 | 0.3237 | 0.6363 | 0.1064 | 0.370 |
| 92 | 16.66 | 0.1342 | 0.3155 | 0.6199 | 0.1503 | 0.342 |
| 93 | 16.75 | 0.1433 | 0.3306 | 0.6445 | 0.5172 | 0.188 |
| 94 | 16.79 | 0.2371 | 0.5273 | 1.0284 | 0.1077 | 0.251 |
| 95 | 16.86 | 0.2609 | 0.5296 | 1.0055 | 0.0819 | 0.260 |
| 96 | 17.19 | 0.3839 | 0.8596 | 1.6475 | 0.0000 | 0.185 |
| 97 | 17.56 | 0.2743 | 0.6972 | 1.3858 | 0.0000 | 0.228 |
| 98 | 17.64 | 0.2922 | 0.6991 | 1.3683 | 0.0063 | 0.226 |
| 99 | 18.44 | 0.2359 | 0.5688 | 1.1382 | 0.0062 | 0.277 |
| 100 | 18.68 | 0.2074 | 0.5220 | 1.0611 | 0.0044 | 0.302 |
| 101 | 19.05 | 0.2608 | 0.5890 | 1.1727 | 0.0719 | 0.241 |
| 102 | 19.17 | 0.3068 | 0.6425 | 1.2538 | 0.0695 | 0.224 |
| 103 | 19.59 | 0.4351 | 0.8784 | 1.6706 | 0.0308 | 0.175 |
| 104 | 19.77 | 0.4819 | 0.9637 | 1.8170 | 0.0140 | 0.163 |
| 105 | 22.16 | 0.5883 | 1.4154 | 2.8170 | 0.0000 | 0.112 |
| 106 | 22.44 | 0.5773 | 1.3315 | 2.6206 | 0.0003 | 0.120 |
| 107 | 22.53 | 0.3975 | 0.9285 | 1.8374 | 0.0097 | 0.170 |
| 108 | 22.88 | 0.5030 | 1.0623 | 2.0422 | 0.0094 | 0.149 |
| 109 | 22.99 | 0.4480 | 0.9343 | 1.7859 | 0.0156 | 0.168 |
| 110 | 23.12 | 0.4715 | 1.0066 | 1.9373 | 0.0071 | 0.157 |
| 111 | 23.15 | 0.4211 | 0.9171 | 1.7727 | 0.0146 | 0.171 |
| 112 | 23.23 | 0.4722 | 1.0076 | 1.9357 | 0.0135 | 0.156 |
| 113 | 26.19 | 0.3851 | 1.3256 | 2.7633 | 0.0014 | 0.120 |
| 114 | 26.27 | 0.3749 | 1.2103 | 2.4983 | 0.0294 | 0.128 |
| 115 | 26.39 | 0.2692 | 0.8033 | 1.6404 | 0.0388 | 0.189 |
| 116 | 26.43 | 0.2999 | 0.8165 | 1.6414 | 0.0499 | 0.184 |
| 117 | 26.46 | 0.2716 | 0.7301 | 1.4644 | 0.0375 | 0.207 |
| 118 | 26.61 | 0.3013 | 0.7781 | 1.5486 | 0.0440 | 0.194 |
| 119 | 26.74 | 0.3117 | 0.8180 | 1.6314 | 0.0759 | 0.178 |
| 120 | 27.12 | 0.2712 | 0.5893 | 1.1300 | 0.0273 | 0.258 |
| 121 | 28.93 | 0.1841 | 0.3751 | 0.6960 | 0.0075 | 0.416 |
| 122 | 29.04 | 0.1847 | 0.3490 | 0.6352 | 0.0335 | 0.416 |
| 123 | 29.52 | 0.1773 | 0.3210 | 0.5752 | 0.0823 | 0.395 |
| 124 | 30.38 | 0.2908 | 0.4938 | 0.8661 | 0.0330 | 0.302 |
| 125 | 30.76 | 0.2314 | 0.4122 | 0.7315 | 0.0789 | 0.324 |
| 126 | 30.90 | 0.2170 | 0.3798 | 0.6705 | 0.0871 | 0.341 |
| 127 | 30.92 | 0.2209 | 0.3870 | 0.6833 | 0.0647 | 0.352 |
| 128 | 31.05 | 0.2534 | 0.4552 | 0.8089 | 0.0661 | 0.305 |
| 129 | 109.20 | 0.0026 | 0.0107 | 0.0233 | the rule fails | none |
| 130 | 109.36 | 0.0026 | 0.0107 | 0.0231 | the rule fails | none |
| 131 | 109.47 | 0.0019 | 0.0082 | 0.0180 | the rule fails | none |
| 132 | 109.57 | 0.0032 | 0.0128 | 0.0274 | the rule fails | none |
| 133 | 109.59 | 0.0037 | 0.0161 | 0.0351 | the rule fails | none |
| 134 | 109.73 | 0.0034 | 0.0137 | 0.0295 | 1.0979 | 0.143 |
| 135 | 109.82 | 0.0042 | 0.0166 | 0.0355 | the rule fails | none |
| 136 | 110.26 | 0.0142 | 0.0421 | 0.0843 | the rule fails | none |
| 137 | 111.38 | 0.0141 | 0.0321 | 0.0597 | the rule fails | none |
| 138 | 111.44 | 0.0046 | 0.0098 | 0.0179 | the rule fails | none |
| 139 | 111.53 | 0.0189 | 0.0413 | 0.0759 | the rule fails | none |
| 140 | 111.64 | 0.0093 | 0.0206 | 0.0379 | the rule fails | none |
| 141 | 111.74 | 0.0103 | 0.0222 | 0.0405 | the rule fails | none |
| 142 | 111.77 | 0.0080 | 0.0169 | 0.0307 | the rule fails | none |
| 143 | 111.78 | 0.0089 | 0.0191 | 0.0349 | the rule fails | none |
| 144 | 111.82 | 0.0067 | 0.0141 | 0.0257 | the rule fails | none |

Over the whole mesh at 300 K, with the branches numbered by frequency and the means weighted by heat capacity:

| Branch | Mean THz | Heat capacity (kJ/(m³ K)) | Mean speed (km/s) | Mean width (THz) | Particle conductivity (mW/(m K)) |
| --- | --- | --- | --- | --- | --- |
| 1 | 1.12 | 27.8 | 1.426 | 0.0173 | 336.2 |
| 2 | 1.30 | 28.4 | 1.152 | 0.0187 | 233.8 |
| 3 | 1.43 | 28.4 | 1.068 | 0.0194 | 167.6 |
| 4 | 1.52 | 28.6 | 1.024 | 0.0202 | 145.6 |
| 5 | 1.61 | 28.6 | 1.013 | 0.0219 | 160.2 |
| 6 | 1.71 | 28.6 | 1.019 | 0.0248 | 155.4 |
| 7 | 1.79 | 28.6 | 1.055 | 0.0234 | 219.5 |
| 8 | 1.87 | 28.6 | 0.819 | 0.0236 | 89.2 |
| 9 | 1.93 | 28.5 | 0.566 | 0.0229 | 36.6 |
| 10 | 1.98 | 28.5 | 0.623 | 0.0222 | 49.4 |
| 11 | 2.03 | 28.5 | 0.488 | 0.0226 | 23.1 |
| 12 | 2.08 | 28.5 | 0.492 | 0.0228 | 23.5 |
| 13 | 2.15 | 28.5 | 0.623 | 0.0230 | 43.4 |
| 14 | 2.21 | 28.5 | 0.622 | 0.0255 | 38.9 |
| 15 | 2.30 | 28.5 | 0.627 | 0.0316 | 30.5 |
| 16 | 2.35 | 28.4 | 0.552 | 0.0348 | 22.0 |
| 17 | 2.42 | 28.4 | 0.771 | 0.0425 | 39.4 |
| 18 | 2.50 | 28.4 | 0.719 | 0.0458 | 29.4 |
| 19 | 2.60 | 28.4 | 0.664 | 0.0373 | 27.0 |
| 20 | 2.66 | 28.4 | 0.586 | 0.0361 | 23.2 |
| 21 | 2.71 | 28.3 | 0.528 | 0.0370 | 16.8 |
| 22 | 2.80 | 28.3 | 0.490 | 0.0495 | 11.3 |
| 23 | 2.86 | 28.3 | 0.336 | 0.0390 | 7.4 |
| 24 | 2.90 | 28.3 | 0.297 | 0.0426 | 5.0 |
| 25 | 3.31 | 28.1 | 1.200 | 0.1254 | 28.4 |
| 26 | 3.58 | 28.0 | 1.617 | 0.1513 | 42.3 |
| 27 | 3.86 | 27.9 | 1.711 | 0.1536 | 54.4 |
| 28 | 4.08 | 27.8 | 1.645 | 0.1592 | 50.1 |
| 29 | 4.30 | 27.7 | 1.605 | 0.1435 | 58.0 |
| 30 | 4.50 | 27.6 | 1.699 | 0.1543 | 47.4 |
| 31 | 4.67 | 27.5 | 1.492 | 0.1739 | 28.1 |
| 32 | 4.89 | 27.3 | 1.186 | 0.1763 | 20.5 |
| 33 | 5.08 | 27.2 | 1.247 | 0.1723 | 21.0 |
| 34 | 5.20 | 27.2 | 1.262 | 0.1768 | 25.4 |
| 35 | 5.35 | 27.1 | 1.232 | 0.1804 | 25.6 |
| 36 | 5.50 | 27.0 | 1.279 | 0.1878 | 23.5 |
| 37 | 5.77 | 26.8 | 1.465 | 0.1694 | 28.3 |
| 38 | 5.97 | 26.7 | 1.361 | 0.1717 | 23.3 |
| 39 | 6.16 | 26.6 | 1.337 | 0.1680 | 22.4 |
| 40 | 6.28 | 26.5 | 1.126 | 0.1601 | 18.8 |
| 41 | 6.42 | 26.4 | 1.068 | 0.1679 | 18.7 |
| 42 | 6.55 | 26.3 | 1.025 | 0.1708 | 15.1 |
| 43 | 6.67 | 26.2 | 1.003 | 0.1702 | 12.5 |
| 44 | 6.81 | 26.1 | 1.150 | 0.1847 | 13.8 |
| 45 | 7.15 | 25.8 | 1.272 | 0.1962 | 14.8 |
| 46 | 7.32 | 25.7 | 1.223 | 0.1981 | 13.6 |
| 47 | 7.63 | 25.5 | 1.283 | 0.2120 | 12.9 |
| 48 | 7.81 | 25.3 | 1.282 | 0.2163 | 12.3 |
| 49 | 8.38 | 24.8 | 1.494 | 0.2194 | 15.7 |
| 50 | 8.48 | 24.7 | 1.635 | 0.2294 | 17.6 |
| 51 | 8.69 | 24.5 | 1.155 | 0.2634 | 9.1 |
| 52 | 8.78 | 24.5 | 1.004 | 0.2619 | 7.1 |
| 53 | 8.88 | 24.4 | 1.178 | 0.2730 | 8.9 |
| 54 | 8.97 | 24.3 | 1.172 | 0.2872 | 7.8 |
| 55 | 9.19 | 24.1 | 1.020 | 0.3259 | 5.3 |
| 56 | 9.31 | 24.0 | 0.959 | 0.3526 | 4.2 |
| 57 | 10.78 | 22.6 | 0.555 | 0.8165 | 1.9 |
| 58 | 10.89 | 22.5 | 0.276 | 0.8647 | 0.5 |
| 59 | 10.99 | 22.4 | 0.348 | 0.8223 | 0.7 |
| 60 | 11.07 | 22.3 | 0.487 | 0.8662 | 1.2 |
| 61 | 11.17 | 22.2 | 0.458 | 0.7117 | 1.3 |
| 62 | 11.28 | 22.1 | 0.886 | 0.4549 | 3.9 |
| 63 | 11.70 | 21.7 | 1.414 | 0.3160 | 10.6 |
| 64 | 11.88 | 21.5 | 1.583 | 0.3388 | 10.8 |
| 65 | 12.34 | 21.0 | 0.497 | 0.6747 | 0.5 |
| 66 | 12.46 | 20.9 | 0.490 | 0.6707 | 0.5 |
| 67 | 12.59 | 20.8 | 0.624 | 0.6522 | 0.8 |
| 68 | 12.70 | 20.6 | 0.569 | 0.6412 | 0.6 |
| 69 | 13.32 | 20.0 | 1.060 | 0.5505 | 2.6 |
| 70 | 13.40 | 19.9 | 1.227 | 0.5151 | 4.3 |
| 71 | 13.54 | 19.7 | 1.401 | 0.5530 | 4.8 |
| 72 | 13.73 | 19.5 | 1.247 | 0.5749 | 3.7 |
| 73 | 14.32 | 18.9 | 0.698 | 0.4433 | 1.3 |
| 74 | 14.43 | 18.8 | 0.637 | 0.4645 | 1.4 |
| 75 | 14.50 | 18.7 | 0.676 | 0.4947 | 1.3 |
| 76 | 14.59 | 18.6 | 0.739 | 0.4862 | 2.0 |
| 77 | 14.71 | 18.5 | 0.691 | 0.4826 | 1.5 |
| 78 | 14.80 | 18.4 | 0.730 | 0.5264 | 1.2 |
| 79 | 14.87 | 18.3 | 0.663 | 0.5692 | 0.9 |
| 80 | 14.96 | 18.2 | 0.651 | 0.5556 | 0.9 |
| 81 | 15.11 | 18.1 | 0.728 | 0.6324 | 1.1 |
| 82 | 15.17 | 18.0 | 0.791 | 0.6722 | 1.2 |
| 83 | 15.27 | 17.9 | 0.737 | 0.6681 | 1.3 |
| 84 | 15.38 | 17.8 | 0.622 | 0.7337 | 0.7 |
| 85 | 15.58 | 17.6 | 0.593 | 0.4489 | 1.1 |
| 86 | 15.72 | 17.4 | 0.598 | 0.4386 | 1.3 |
| 87 | 15.81 | 17.3 | 0.629 | 0.4116 | 1.2 |
| 88 | 15.95 | 17.2 | 0.646 | 0.4429 | 1.2 |
| 89 | 16.06 | 17.1 | 0.578 | 0.4933 | 0.7 |
| 90 | 16.14 | 17.0 | 0.504 | 0.4715 | 0.6 |
| 91 | 16.21 | 16.9 | 0.477 | 0.4855 | 0.5 |
| 92 | 16.28 | 16.8 | 0.596 | 0.4979 | 0.8 |
| 93 | 16.42 | 16.7 | 0.568 | 0.5086 | 0.8 |
| 94 | 16.50 | 16.6 | 0.538 | 0.5285 | 0.8 |
| 95 | 16.62 | 16.5 | 0.639 | 0.5290 | 0.8 |
| 96 | 16.70 | 16.4 | 0.651 | 0.5427 | 0.9 |
| 97 | 17.94 | 15.1 | 0.550 | 0.7838 | 0.5 |
| 98 | 18.04 | 15.0 | 0.558 | 0.7956 | 0.6 |
| 99 | 18.36 | 14.7 | 0.558 | 0.6671 | 0.4 |
| 100 | 18.51 | 14.5 | 0.533 | 0.6460 | 0.4 |
| 101 | 18.99 | 14.0 | 0.503 | 0.6205 | 0.4 |
| 102 | 19.14 | 13.9 | 0.510 | 0.6341 | 0.4 |
| 103 | 19.39 | 13.7 | 0.389 | 0.7819 | 0.2 |
| 104 | 19.53 | 13.5 | 0.413 | 0.8223 | 0.2 |
| 105 | 24.19 | 9.3 | 2.254 | 1.0185 | 3.4 |
| 106 | 24.35 | 9.2 | 2.199 | 0.9517 | 3.1 |
| 107 | 24.43 | 9.1 | 2.255 | 0.9450 | 3.2 |
| 108 | 24.57 | 9.0 | 2.066 | 0.9385 | 2.6 |
| 109 | 24.69 | 8.9 | 2.144 | 0.8767 | 3.1 |
| 110 | 24.78 | 8.9 | 2.081 | 0.9090 | 2.9 |
| 111 | 24.89 | 8.8 | 2.203 | 0.8920 | 3.2 |
| 112 | 25.02 | 8.7 | 2.182 | 0.9149 | 3.1 |
| 113 | 27.12 | 7.2 | 1.232 | 0.8459 | 1.1 |
| 114 | 27.17 | 7.2 | 1.246 | 0.8624 | 1.1 |
| 115 | 27.27 | 7.1 | 1.212 | 0.8939 | 1.0 |
| 116 | 27.47 | 7.0 | 1.351 | 0.7276 | 1.3 |
| 117 | 27.63 | 6.9 | 1.570 | 1.0274 | 1.2 |
| 118 | 27.70 | 6.9 | 1.519 | 0.9890 | 1.2 |
| 119 | 27.86 | 6.8 | 1.579 | 1.0922 | 1.2 |
| 120 | 28.20 | 6.6 | 1.409 | 0.7413 | 1.3 |
| 121 | 29.22 | 6.0 | 0.737 | 0.5465 | 0.4 |
| 122 | 29.36 | 5.9 | 0.815 | 0.5376 | 0.7 |
| 123 | 29.55 | 5.8 | 0.706 | 0.5621 | 0.5 |
| 124 | 29.74 | 5.7 | 0.932 | 0.5379 | 0.8 |
| 125 | 30.35 | 5.4 | 0.653 | 0.5007 | 0.3 |
| 126 | 30.43 | 5.3 | 0.596 | 0.5399 | 0.3 |
| 127 | 30.49 | 5.3 | 0.565 | 0.5428 | 0.2 |
| 128 | 30.58 | 5.2 | 0.598 | 0.5704 | 0.2 |
| 129 | 109.05 | 0.0 | 0.206 | the rule fails | 0.0 |
| 130 | 109.23 | 0.0 | 0.185 | the rule fails | 0.0 |
| 131 | 109.34 | 0.0 | 0.215 | the rule fails | 0.0 |
| 132 | 109.40 | 0.0 | 0.235 | the rule fails | 0.0 |
| 133 | 109.46 | 0.0 | 0.293 | the rule fails | 0.0 |
| 134 | 109.51 | 0.0 | 0.332 | 5.3989 | 0.0 |
| 135 | 109.62 | 0.0 | 0.427 | the rule fails | 0.0 |
| 136 | 109.74 | 0.0 | 0.471 | the rule fails | 0.0 |
| 137 | 111.60 | 0.0 | 0.245 | the rule fails | 0.0 |
| 138 | 111.67 | 0.0 | 0.261 | the rule fails | 0.0 |
| 139 | 111.75 | 0.0 | 0.248 | the rule fails | 0.0 |
| 140 | 111.88 | 0.0 | 0.258 | the rule fails | 0.0 |
| 141 | 111.96 | 0.0 | 0.253 | the rule fails | 0.0 |
| 142 | 111.99 | 0.0 | 0.259 | the rule fails | 0.0 |
| 143 | 112.02 | 0.0 | 0.272 | the rule fails | 0.0 |
| 144 | 112.07 | 0.0 | 0.268 | the rule fails | 0.0 |

The heat capacity comes to 2.57 MJ/(m³ K), and the last column to 2.76 W/(m K). The mean mode moves at 0.96 km/s and has a width of 0.33 THz, against a mean spacing between branches of 112.26/144 = 0.78 THz. Weighted by the particle conductivity, the median speed is 1.88 km/s, the median lifetime 8.8 ps and the median mean free path 11 nm.

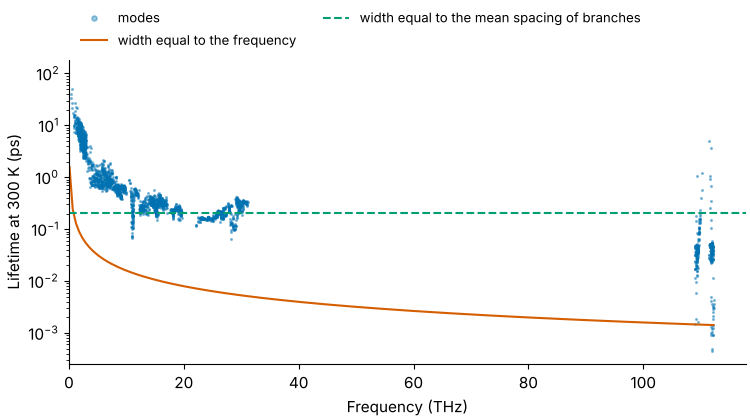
The lifetimes at 300 K of 2,500 modes of ordering F2-1, picked at random from the mesh's distinct wave vectors. Modes below the dashed line overlap their neighbours, as do some above it where branches crowd. Below the solid line a mode would hardly oscillate, and 11 of those drawn lie there. The short lifetimes in flat branches from 109.2 THz up are probably artefacts of the rule for isotopes, which fails there.

#### The conductivity

Conductivities are in W/(m K). x, y and z are the Cartesian axes in which the conventional cell's unit vectors are a = (1.000, 0.000, 0.000), b = (−0.033, 0.999, 0.000), c = (−0.010, −0.129, 0.992).

| T (K) | xx | yy | zz | yz | xz | xy | Mean as particles | Mean between branches | Mean in total | Width ÷ frequency, capped at 100%, mean by heat capacity |
| --- | --- | --- | --- | --- | --- | --- | --- | --- | --- | --- |
| 50 | 18.243 | 14.818 | 32.979 | −0.912 | −2.055 | −0.293 | 21.926 | 0.087 | 22.013 | 0.2% |
| 100 | 8.912 | 6.643 | 13.501 | −0.438 | −0.791 | −0.207 | 9.425 | 0.261 | 9.685 | 0.6% |
| 150 | 6.130 | 4.429 | 8.375 | −0.277 | −0.493 | −0.155 | 5.899 | 0.413 | 6.311 | 1.1% |
| 200 | 4.777 | 3.440 | 6.169 | −0.209 | −0.363 | −0.124 | 4.268 | 0.527 | 4.795 | 1.6% |
| 300 | 3.493 | 2.552 | 4.231 | −0.147 | −0.245 | −0.092 | 2.756 | 0.669 | 3.425 | 2.7% |
| 400 | 2.876 | 2.147 | 3.355 | −0.115 | −0.189 | −0.075 | 2.046 | 0.746 | 2.793 | 3.7% |
| 500 | 2.504 | 1.914 | 2.853 | −0.093 | −0.157 | −0.064 | 1.632 | 0.792 | 2.424 | 4.7% |
| 600 | 2.253 | 1.762 | 2.526 | −0.078 | −0.135 | −0.057 | 1.359 | 0.822 | 2.180 | 5.6% |
| 750 | 1.998 | 1.611 | 2.202 | −0.061 | −0.114 | −0.048 | 1.087 | 0.850 | 1.937 | 7.0% |
| 900 | 1.827 | 1.510 | 1.986 | −0.049 | −0.100 | −0.043 | 0.906 | 0.868 | 1.774 | 8.4% |

At 300 K the principal values are 2.53, 3.44 and 4.31, and the terms between branches give 20% of the mean. From 300 to 600 K the mean goes as T to the power −0.65, where particles with a classical heat capacity would give −1. The value at 50 K hangs on few modes, and is the least sure.

With the heat capacity C, the mean conductivity gives the diffusivity κ/C, which sets how fast a change of temperature spreads, and the effusivity √(κC), which sets how much heat a surface takes up.

| T (K) | κ (W/(m K)) | C (MJ/(m³ K)) | Diffusivity (mm²/s) | Effusivity (W √s/(m² K)) |
| --- | --- | --- | --- | --- |
| 100 | 9.69 | 1.16 | 8.36 | 3350 |
| 300 | 3.43 | 2.57 | 1.33 | 2970 |
| 600 | 2.18 | 3.29 | 0.663 | 2680 |

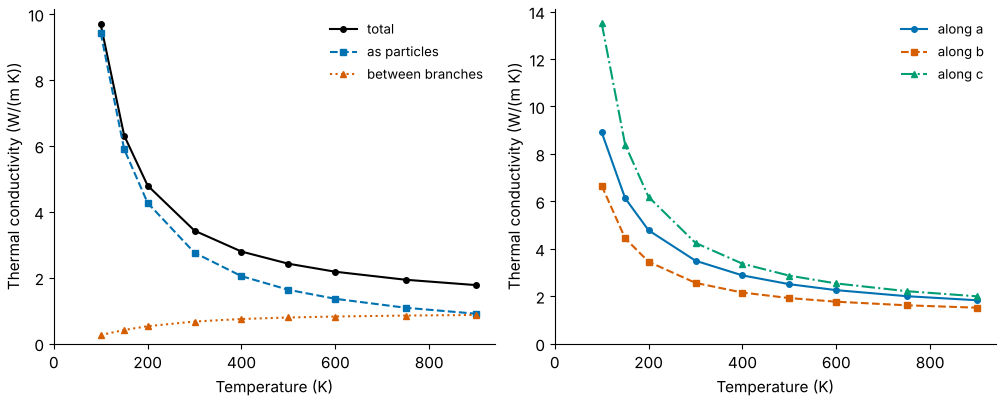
The lattice's thermal conductivity of ordering F2-1, from the first run (on a mesh, with Lorentzian lines), as the mean over directions with its two parts (left), and in total along the conventional cell's axes (right).

#### Which phonons carry it

| Frequency (THz) | Particle conductivity at 300 K (mW/(m K)) |
| --- | --- |
| 0.00 to 5.61 | 2385.8 |
| 5.61 to 11.23 | 261.5 |
| 11.23 to 16.84 | 68.1 |
| 16.84 to 22.45 | 3.6 |
| 22.45 to 28.07 | 31.9 |
| 28.07 to 33.68 | 5.4 |
| 33.68 to 39.29 | 0.0 |
| 39.29 to 44.91 | 0.0 |
| 44.91 to 50.52 | 0.0 |
| 50.52 to 56.13 | 0.0 |
| 56.13 to 61.74 | 0.0 |
| 61.74 to 67.36 | 0.0 |
| 67.36 to 72.97 | 0.0 |
| 72.97 to 78.58 | 0.0 |
| 78.58 to 84.20 | 0.0 |
| 84.20 to 89.81 | 0.0 |
| 89.81 to 95.42 | 0.0 |
| 95.42 to 101.04 | 0.0 |
| 101.04 to 106.65 | 0.0 |
| 106.65 to 112.26 | 0.0 |

| Mean free path up to (nm) | Share of the particle conductivity |
| --- | --- |
| 0.24 | 0.6% |
| 0.48 | 2.3% |
| 0.96 | 5.9% |
| 1.9 | 14.3% |
| 3.9 | 25.8% |
| 7.7 | 41.0% |
| 15 | 56.5% |
| 31 | 76.7% |
| 62 | 89.9% |

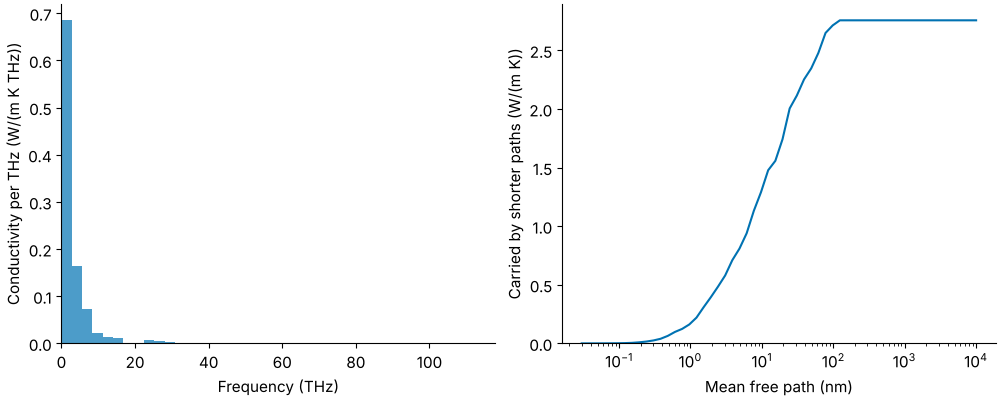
Which phonons of ordering F2-1 carry the particle part of the conductivity at 300 K, by frequency (left) and accumulated over mean free path (right). Half of it comes from under 1.6 THz, and half from paths shorter than 11 nm.

Walls a distance L apart add a rate of about v/L to each mode. This is the mean conductivity with them, taking the terms between branches as unchanged, beside that of an isotopically pure crystal.

| T (K) | Large crystal | L = 10 nm | L = 30 nm | L = 100 nm | L = 1,000 nm | No isotopes |
| --- | --- | --- | --- | --- | --- | --- |
| 100 | 9.69 | 2.18 | 3.81 | 5.97 | 8.90 | 9.91 |
| 300 | 3.43 | 2.03 | 2.56 | 3.02 | 3.37 | 3.45 |
| 600 | 2.18 | 1.70 | 1.92 | 2.07 | 2.17 | 2.19 |

#### Convergence

At 300 K, as means over directions in W/(m K):

| Run | Wave vectors | Range of the constants (Å) | As particles | Between branches | Total |
| --- | --- | --- | --- | --- | --- |
| Main | 99 | 4.77 | 2.756 | 0.669 | 3.425 |
| Coarser mesh | 36 | 4.77 | 1.769 | 1.045 | 2.814 |
| Coarser mesh and shorter range | 36 | 3.91 | 1.597 | 1.042 | 2.638 |

The runs' differences give an error bar on the mean at 300 K. Where the finer mesh gives more, what a mesh misses is taken to go as its spacing.

| Source | Arithmetic | Change (W/(m K)) |
| --- | --- | --- |
| Mesh, carried on to an endless one | (3.425 − 2.814)/(∛(99/36) − 1) | 1.524 |
| Range of the constants | 2.638 − 2.814 | −0.176 |

The root of the sum of their squares is 1.534 W/(m K).

A finite mesh misses the longest sound waves, and relaxation times treat collisions that keep the crystal momentum as if they resisted the flow. Both tend to make the value too low, and leaving out four-phonon scattering and defects makes it too high.

### Ordering F2-2

The structure (48 atoms in the primitive cell) is at rest in the potential, and its harmonic constants come from a supercell of 576 atoms.

#### How anharmonic it is

Six supercells were drawn at each temperature from the harmonic phonons' own distribution of displacements, with zero-point motion and without modes under 0.3 THz. The measure is the rms of the force that the harmonic constants miss, over the rms of the whole force. Perturbation theory is taken here to be rough where that passes 0.4.

| T (K) | All atoms | H | Li | O | Ag |
| --- | --- | --- | --- | --- | --- |
| 100 | 0.486 | 0.493 | 0.276 | 0.488 | 0.201 |
| 300 | 0.503 | 0.512 | 0.355 | 0.505 | 0.260 |
| 600 | 0.592 | 0.604 | 0.426 | 0.599 | 0.369 |

#### Third-order force constants

Each atom of the primitive cell was moved by ±0.03 Å along each axis, together with each atom within 4.58 Å of it, in a supercell of 192 atoms. That took 68,472 supercells. From the force F on a third atom, Φ = −[F(+,+) − F(+,−) − F(−,+) + F(−,−)]/(4h²), where h is the step. The constants were kept for the 36,702 ordered sets of three atoms, the first in the primitive cell, that all lie within that range of one another. They should not depend on the order of the three, and averaging over the orders changed them by 0.32%. They should also sum to zero over any one atom, since moving the whole crystal costs nothing. The cut-off breaks that rule slightly, and restoring it changed them by 0.25%.

#### Widths

A mode decays into two others, or merges with one, at a rate given by the golden rule, and its width is that rate over 2π. The sum runs over a mesh of 99 wave vectors, of which 50 are distinct, with tetrahedra for the conservation of energy. Natural isotopes add a width that doesn't depend on temperature. Widths here are full widths in THz, and a lifetime is τ = 1/(2π × width). These are the optical modes at Γ. The rule fails for a mode that is wider than its frequency, and overstates the isotopes' width in a flat branch. No separate long-range electric term is added to the phonons, so the splitting of longitudinal from transverse optical modes is missing at Γ and rough near it.

| Mode | THz | Width at 100 K | 300 K | 600 K | From isotopes | Lifetime at 300 K (ps) |
| --- | --- | --- | --- | --- | --- | --- |
| 4 | 0.60 | 0.0034 | 0.0122 | 0.0257 | 0.0000 | 13.0 |
| 5 | 1.29 | 0.0020 | 0.0074 | 0.0153 | 0.0000 | 21.6 |
| 6 | 1.38 | 0.0030 | 0.0118 | 0.0248 | 0.0001 | 13.4 |
| 7 | 1.43 | 0.0017 | 0.0073 | 0.0155 | 0.0001 | 21.6 |
| 8 | 1.45 | 0.0018 | 0.0067 | 0.0142 | 0.0001 | 23.4 |
| 9 | 1.50 | 0.0067 | 0.0254 | 0.0527 | 0.0000 | 6.27 |
| 10 | 1.56 | 0.0037 | 0.0135 | 0.0282 | 0.0001 | 11.6 |
| 11 | 1.58 | 0.0036 | 0.0132 | 0.0275 | 0.0001 | 11.9 |
| 12 | 1.77 | 0.0055 | 0.0209 | 0.0437 | 0.0000 | 7.60 |
| 13 | 1.82 | 0.0043 | 0.0170 | 0.0356 | 0.0004 | 9.17 |
| 14 | 1.87 | 0.0029 | 0.0122 | 0.0259 | 0.0004 | 12.7 |
| 15 | 1.94 | 0.0025 | 0.0132 | 0.0294 | 0.0001 | 12.0 |
| 16 | 2.00 | 0.0079 | 0.0336 | 0.0724 | 0.0001 | 4.72 |
| 17 | 2.21 | 0.0037 | 0.0174 | 0.0378 | 0.0002 | 9.06 |
| 18 | 2.28 | 0.0059 | 0.0261 | 0.0571 | 0.0001 | 6.07 |
| 19 | 2.40 | 0.0049 | 0.0200 | 0.0425 | 0.0004 | 7.80 |
| 20 | 2.43 | 0.0052 | 0.0203 | 0.0430 | 0.0003 | 7.72 |
| 21 | 2.46 | 0.0045 | 0.0196 | 0.0430 | 0.0002 | 8.02 |
| 22 | 2.70 | 0.0090 | 0.0556 | 0.1289 | 0.0006 | 2.83 |
| 23 | 2.92 | 0.0085 | 0.0394 | 0.0867 | 0.0006 | 3.98 |
| 24 | 2.96 | 0.0071 | 0.0247 | 0.0514 | 0.0003 | 6.35 |
| 25 | 2.99 | 0.0069 | 0.0353 | 0.0799 | 0.0001 | 4.50 |
| 26 | 3.01 | 0.0076 | 0.0399 | 0.0908 | 0.0001 | 3.97 |
| 27 | 3.09 | 0.0108 | 0.0605 | 0.1364 | 0.0001 | 2.63 |
| 28 | 3.54 | 0.0152 | 0.0656 | 0.1437 | 0.0002 | 2.42 |
| 29 | 3.66 | 0.0117 | 0.0418 | 0.0894 | 0.0002 | 3.79 |
| 30 | 3.78 | 0.0086 | 0.0335 | 0.0726 | 0.0002 | 4.73 |
| 31 | 3.86 | 0.0150 | 0.0522 | 0.1095 | 0.0003 | 3.03 |
| 32 | 3.93 | 0.0206 | 0.0796 | 0.1704 | 0.0003 | 1.99 |
| 33 | 4.03 | 0.0191 | 0.0694 | 0.1476 | 0.0004 | 2.28 |
| 34 | 4.18 | 0.0285 | 0.1017 | 0.2155 | 0.0004 | 1.56 |
| 35 | 4.25 | 0.0207 | 0.0784 | 0.1682 | 0.0004 | 2.02 |
| 36 | 4.73 | 0.0551 | 0.2076 | 0.4339 | 0.0005 | 0.765 |
| 37 | 4.80 | 0.0498 | 0.1873 | 0.3915 | 0.0005 | 0.847 |
| 38 | 5.46 | 0.0504 | 0.1825 | 0.3802 | 0.0007 | 0.869 |
| 39 | 5.75 | 0.0246 | 0.0864 | 0.1817 | 0.0006 | 1.83 |
| 40 | 5.90 | 0.0243 | 0.0865 | 0.1848 | 0.0006 | 1.83 |
| 41 | 5.98 | 0.0201 | 0.0716 | 0.1526 | 0.0009 | 2.20 |
| 42 | 6.07 | 0.0791 | 0.2902 | 0.6069 | 0.0010 | 0.547 |
| 43 | 6.23 | 0.0223 | 0.0760 | 0.1620 | 0.0006 | 2.08 |
| 44 | 6.44 | 0.0483 | 0.1791 | 0.3783 | 0.0009 | 0.884 |
| 45 | 6.51 | 0.0531 | 0.1929 | 0.4052 | 0.0005 | 0.823 |
| 46 | 6.72 | 0.0276 | 0.1146 | 0.2518 | 0.0004 | 1.38 |
| 47 | 7.12 | 0.0208 | 0.0813 | 0.1749 | 0.0007 | 1.94 |
| 48 | 7.35 | 0.0216 | 0.0938 | 0.2089 | 0.0007 | 1.68 |
| 49 | 7.47 | 0.0291 | 0.1305 | 0.2913 | 0.0004 | 1.22 |
| 50 | 7.49 | 0.0281 | 0.1349 | 0.3028 | 0.0004 | 1.18 |
| 51 | 8.18 | 0.0354 | 0.1633 | 0.3681 | 0.0007 | 0.970 |
| 52 | 8.29 | 0.0277 | 0.1203 | 0.2652 | 0.0008 | 1.32 |
| 53 | 8.44 | 0.1049 | 0.3651 | 0.7723 | 0.0017 | 0.434 |
| 54 | 8.70 | 0.1062 | 0.3514 | 0.7361 | 0.0004 | 0.452 |
| 55 | 9.16 | 0.1410 | 0.4114 | 0.8420 | 0.0017 | 0.385 |
| 56 | 9.29 | 0.1353 | 0.4166 | 0.8647 | 0.0011 | 0.381 |
| 57 | 10.52 | 0.0621 | 0.1743 | 0.3536 | 0.0000 | 0.913 |
| 58 | 10.69 | 0.0661 | 0.1748 | 0.3504 | 0.0216 | 0.810 |
| 59 | 10.84 | 0.1059 | 0.3606 | 0.7542 | 0.3614 | 0.220 |
| 60 | 10.91 | 0.1369 | 0.4530 | 0.9481 | 0.4826 | 0.170 |
| 61 | 10.99 | 0.1204 | 0.4209 | 0.8844 | 0.2942 | 0.223 |
| 62 | 11.08 | 0.1339 | 0.4108 | 0.8483 | 0.4055 | 0.195 |
| 63 | 11.95 | 0.1021 | 0.2883 | 0.5864 | 0.0316 | 0.497 |
| 64 | 12.22 | 0.0854 | 0.2528 | 0.5197 | 0.0000 | 0.629 |
| 65 | 12.35 | 0.2445 | 0.8547 | 1.7789 | 0.0042 | 0.185 |
| 66 | 12.50 | 0.1643 | 0.6188 | 1.2975 | 0.0074 | 0.254 |
| 67 | 12.83 | 0.2417 | 0.7787 | 1.5921 | 0.0068 | 0.203 |
| 68 | 12.96 | 0.2309 | 0.7758 | 1.5962 | 0.0025 | 0.205 |
| 69 | 13.73 | 0.1383 | 0.3367 | 0.6652 | 0.0016 | 0.470 |
| 70 | 13.84 | 0.1539 | 0.4161 | 0.8457 | 0.0023 | 0.380 |
| 71 | 14.37 | 0.1973 | 0.5160 | 1.0225 | 0.0183 | 0.298 |
| 72 | 14.46 | 0.1095 | 0.3071 | 0.6346 | 0.0666 | 0.426 |
| 73 | 14.63 | 0.1693 | 0.4065 | 0.8066 | 0.0400 | 0.356 |
| 74 | 14.73 | 0.1918 | 0.4564 | 0.8934 | 0.0117 | 0.340 |
| 75 | 14.80 | 0.2143 | 0.5068 | 0.9875 | 0.0075 | 0.309 |
| 76 | 14.83 | 0.2438 | 0.5740 | 1.1155 | 0.0061 | 0.274 |
| 77 | 14.96 | 0.1280 | 0.3111 | 0.6175 | 0.0415 | 0.451 |
| 78 | 14.97 | 0.2396 | 0.5639 | 1.1006 | 0.0557 | 0.257 |
| 79 | 15.11 | 0.2476 | 0.6247 | 1.2478 | 0.0592 | 0.233 |
| 80 | 15.12 | 0.1969 | 0.4612 | 0.9051 | 0.0268 | 0.326 |
| 81 | 15.35 | 0.1429 | 0.3777 | 0.7673 | 0.0421 | 0.379 |
| 82 | 15.48 | 0.1780 | 0.4339 | 0.8688 | 0.0658 | 0.318 |
| 83 | 15.62 | 0.1965 | 0.4527 | 0.8944 | 0.0579 | 0.312 |
| 84 | 15.82 | 0.1710 | 0.3776 | 0.7326 | 0.0207 | 0.400 |
| 85 | 15.92 | 0.1719 | 0.4073 | 0.8071 | 0.0945 | 0.317 |
| 86 | 16.03 | 0.1615 | 0.3844 | 0.7612 | 0.0954 | 0.332 |
| 87 | 16.30 | 0.1626 | 0.4157 | 0.8342 | 0.0981 | 0.310 |
| 88 | 16.38 | 0.1595 | 0.3971 | 0.7865 | 0.1061 | 0.316 |
| 89 | 16.53 | 0.1842 | 0.4222 | 0.8180 | 0.0528 | 0.335 |
| 90 | 16.59 | 0.1701 | 0.4085 | 0.8014 | 0.0995 | 0.313 |
| 91 | 16.74 | 0.1832 | 0.4086 | 0.7910 | 0.1297 | 0.296 |
| 92 | 16.78 | 0.1535 | 0.3604 | 0.7068 | 0.1973 | 0.285 |
| 93 | 16.83 | 0.1416 | 0.3226 | 0.6277 | 0.2605 | 0.273 |
| 94 | 16.86 | 0.1754 | 0.3973 | 0.7733 | 0.2337 | 0.252 |
| 95 | 16.99 | 0.1696 | 0.3982 | 0.7832 | 0.1503 | 0.290 |
| 96 | 17.26 | 0.3027 | 0.7008 | 1.3606 | 0.0043 | 0.226 |
| 97 | 17.41 | 0.2114 | 0.5127 | 1.0129 | 0.0004 | 0.310 |
| 98 | 17.68 | 0.3003 | 0.6986 | 1.3573 | 0.0077 | 0.225 |
| 99 | 18.04 | 0.2301 | 0.5716 | 1.1447 | 0.0230 | 0.268 |
| 100 | 18.38 | 0.2363 | 0.5603 | 1.1132 | 0.0505 | 0.261 |
| 101 | 18.99 | 0.2508 | 0.5597 | 1.1081 | 0.0694 | 0.253 |
| 102 | 19.28 | 0.2989 | 0.6105 | 1.1787 | 0.0384 | 0.245 |
| 103 | 19.33 | 0.2849 | 0.5806 | 1.1207 | 0.0511 | 0.252 |
| 104 | 19.38 | 0.3741 | 0.7282 | 1.3793 | 0.0816 | 0.197 |
| 105 | 22.14 | 0.4884 | 1.1849 | 2.3611 | 0.0000 | 0.134 |
| 106 | 22.23 | 0.5297 | 1.2690 | 2.5332 | 0.0010 | 0.125 |
| 107 | 22.48 | 0.4325 | 1.0429 | 2.0875 | 0.0070 | 0.152 |
| 108 | 22.55 | 0.4169 | 0.9837 | 1.9557 | 0.0091 | 0.160 |
| 109 | 22.98 | 0.4363 | 1.0106 | 1.9838 | 0.0032 | 0.157 |
| 110 | 23.15 | 0.4602 | 0.9537 | 1.8197 | 0.0179 | 0.164 |
| 111 | 23.16 | 0.4566 | 0.9472 | 1.8082 | 0.0081 | 0.167 |
| 112 | 23.37 | 0.5092 | 1.0301 | 1.9512 | 0.0213 | 0.151 |
| 113 | 26.17 | 0.3053 | 0.8642 | 1.7480 | 0.0009 | 0.184 |
| 114 | 26.29 | 0.2541 | 0.7100 | 1.4316 | 0.0091 | 0.221 |
| 115 | 26.46 | 0.3056 | 0.9708 | 2.0007 | 0.0036 | 0.163 |
| 116 | 26.60 | 0.2637 | 0.6865 | 1.3683 | 0.0422 | 0.218 |
| 117 | 26.74 | 0.3078 | 0.7186 | 1.4013 | 0.0551 | 0.206 |
| 118 | 26.77 | 0.2708 | 0.6896 | 1.3676 | 0.0248 | 0.223 |
| 119 | 26.86 | 0.2770 | 0.7500 | 1.5039 | 0.0837 | 0.191 |
| 120 | 27.08 | 0.3170 | 0.6410 | 1.2087 | 0.0345 | 0.236 |
| 121 | 29.03 | 0.1770 | 0.3594 | 0.6673 | 0.0253 | 0.414 |
| 122 | 29.16 | 0.1872 | 0.3565 | 0.6506 | 0.0382 | 0.403 |
| 123 | 29.64 | 0.1648 | 0.2925 | 0.5217 | 0.1377 | 0.370 |
| 124 | 30.47 | 0.2612 | 0.4460 | 0.7835 | 0.0333 | 0.332 |
| 125 | 30.81 | 0.2299 | 0.4033 | 0.7127 | 0.1024 | 0.315 |
| 126 | 30.96 | 0.2385 | 0.4116 | 0.7235 | 0.0760 | 0.326 |
| 127 | 31.04 | 0.2089 | 0.3597 | 0.6317 | 0.1122 | 0.337 |
| 128 | 31.18 | 0.2336 | 0.4102 | 0.7243 | 0.0516 | 0.345 |
| 129 | 109.07 | 0.0051 | 0.0194 | 0.0412 | the rule fails | none |
| 130 | 109.26 | 0.0027 | 0.0114 | 0.0247 | the rule fails | none |
| 131 | 109.44 | 0.0046 | 0.0175 | 0.0372 | the rule fails | none |
| 132 | 109.52 | 0.0043 | 0.0168 | 0.0360 | the rule fails | none |
| 133 | 109.54 | 0.0038 | 0.0147 | 0.0314 | the rule fails | none |
| 134 | 109.69 | 0.0048 | 0.0178 | 0.0377 | the rule fails | none |
| 135 | 109.77 | 0.0066 | 0.0247 | 0.0523 | the rule fails | none |
| 136 | 110.21 | 0.0240 | 0.0678 | 0.1338 | 0.0000 | 2.35 |
| 137 | 111.35 | 0.0040 | 0.0085 | 0.0155 | the rule fails | none |
| 138 | 111.54 | 0.0130 | 0.0286 | 0.0527 | the rule fails | none |
| 139 | 111.54 | 0.0207 | 0.0452 | 0.0830 | the rule fails | none |
| 140 | 111.57 | 0.0090 | 0.0199 | 0.0366 | the rule fails | none |
| 141 | 111.63 | 0.0090 | 0.0195 | 0.0356 | the rule fails | none |
| 142 | 111.66 | 0.0076 | 0.0163 | 0.0297 | the rule fails | none |
| 143 | 111.67 | 0.0079 | 0.0167 | 0.0303 | the rule fails | none |
| 144 | 111.70 | 0.0105 | 0.0228 | 0.0417 | the rule fails | none |

Over the whole mesh at 300 K, with the branches numbered by frequency and the means weighted by heat capacity:

| Branch | Mean THz | Heat capacity (kJ/(m³ K)) | Mean speed (km/s) | Mean width (THz) | Particle conductivity (mW/(m K)) |
| --- | --- | --- | --- | --- | --- |
| 1 | 1.12 | 27.8 | 1.440 | 0.0168 | 349.7 |
| 2 | 1.30 | 28.4 | 1.156 | 0.0176 | 227.2 |
| 3 | 1.43 | 28.4 | 1.112 | 0.0189 | 176.3 |
| 4 | 1.52 | 28.6 | 1.050 | 0.0197 | 155.8 |
| 5 | 1.61 | 28.6 | 1.031 | 0.0219 | 174.5 |
| 6 | 1.71 | 28.6 | 0.992 | 0.0241 | 160.9 |
| 7 | 1.79 | 28.6 | 1.058 | 0.0225 | 228.3 |
| 8 | 1.88 | 28.6 | 0.786 | 0.0227 | 83.1 |
| 9 | 1.93 | 28.5 | 0.553 | 0.0213 | 33.6 |
| 10 | 1.98 | 28.5 | 0.620 | 0.0221 | 51.9 |
| 11 | 2.04 | 28.5 | 0.505 | 0.0218 | 23.5 |
| 12 | 2.08 | 28.5 | 0.457 | 0.0216 | 20.5 |
| 13 | 2.15 | 28.5 | 0.622 | 0.0229 | 43.7 |
| 14 | 2.21 | 28.5 | 0.621 | 0.0241 | 40.3 |
| 15 | 2.30 | 28.5 | 0.642 | 0.0296 | 33.4 |
| 16 | 2.36 | 28.4 | 0.593 | 0.0359 | 25.1 |
| 17 | 2.44 | 28.4 | 0.717 | 0.0404 | 38.7 |
| 18 | 2.51 | 28.4 | 0.652 | 0.0434 | 25.7 |
| 19 | 2.60 | 28.4 | 0.676 | 0.0380 | 28.8 |
| 20 | 2.66 | 28.3 | 0.586 | 0.0343 | 27.8 |
| 21 | 2.71 | 28.3 | 0.484 | 0.0391 | 14.2 |
| 22 | 2.80 | 28.3 | 0.529 | 0.0457 | 13.2 |
| 23 | 2.85 | 28.3 | 0.379 | 0.0389 | 11.7 |
| 24 | 2.89 | 28.3 | 0.314 | 0.0417 | 6.3 |
| 25 | 3.33 | 28.1 | 1.216 | 0.1204 | 30.2 |
| 26 | 3.59 | 28.0 | 1.668 | 0.1489 | 46.5 |
| 27 | 3.89 | 27.9 | 1.716 | 0.1508 | 53.7 |
| 28 | 4.10 | 27.8 | 1.607 | 0.1602 | 51.0 |
| 29 | 4.33 | 27.6 | 1.687 | 0.1432 | 63.7 |
| 30 | 4.50 | 27.5 | 1.627 | 0.1526 | 48.2 |
| 31 | 4.69 | 27.4 | 1.691 | 0.1580 | 38.9 |
| 32 | 4.91 | 27.3 | 1.267 | 0.1627 | 23.5 |
| 33 | 5.09 | 27.2 | 1.225 | 0.1710 | 22.5 |
| 34 | 5.23 | 27.1 | 1.402 | 0.1732 | 24.6 |
| 35 | 5.40 | 27.0 | 1.358 | 0.1706 | 32.8 |
| 36 | 5.57 | 26.9 | 1.553 | 0.1909 | 31.4 |
| 37 | 5.79 | 26.8 | 1.482 | 0.1815 | 27.4 |
| 38 | 5.96 | 26.7 | 1.438 | 0.1755 | 28.2 |
| 39 | 6.16 | 26.5 | 1.267 | 0.1762 | 20.6 |
| 40 | 6.33 | 26.4 | 1.195 | 0.1637 | 23.3 |
| 41 | 6.45 | 26.3 | 1.166 | 0.1726 | 21.2 |
| 42 | 6.58 | 26.2 | 1.093 | 0.1670 | 14.9 |
| 43 | 6.68 | 26.2 | 1.064 | 0.1793 | 12.8 |
| 44 | 6.81 | 26.1 | 1.128 | 0.1869 | 12.9 |
| 45 | 7.17 | 25.8 | 1.170 | 0.1916 | 12.9 |
| 46 | 7.35 | 25.7 | 1.226 | 0.1907 | 14.0 |
| 47 | 7.60 | 25.5 | 1.179 | 0.2010 | 11.9 |
| 48 | 7.81 | 25.3 | 1.186 | 0.2178 | 11.0 |
| 49 | 8.37 | 24.8 | 1.487 | 0.2120 | 16.3 |
| 50 | 8.46 | 24.7 | 1.602 | 0.2264 | 17.3 |
| 51 | 8.67 | 24.6 | 1.186 | 0.2617 | 9.1 |
| 52 | 8.78 | 24.5 | 1.149 | 0.2529 | 8.3 |
| 53 | 8.86 | 24.4 | 1.119 | 0.2824 | 7.8 |
| 54 | 8.99 | 24.3 | 1.231 | 0.2900 | 8.7 |
| 55 | 9.22 | 24.1 | 1.109 | 0.3294 | 6.2 |
| 56 | 9.38 | 23.9 | 0.991 | 0.3688 | 4.3 |
| 57 | 10.77 | 22.6 | 0.424 | 0.6402 | 1.0 |
| 58 | 10.86 | 22.5 | 0.209 | 0.9116 | 0.2 |
| 59 | 10.92 | 22.5 | 0.199 | 0.9761 | 0.2 |
| 60 | 11.00 | 22.4 | 0.445 | 0.7422 | 1.0 |
| 61 | 11.12 | 22.2 | 0.730 | 0.5069 | 2.5 |
| 62 | 11.24 | 22.1 | 0.891 | 0.4097 | 3.9 |
| 63 | 11.67 | 21.7 | 1.319 | 0.3088 | 9.9 |
| 64 | 11.79 | 21.6 | 1.405 | 0.3097 | 10.0 |
| 65 | 12.37 | 21.0 | 0.431 | 0.6815 | 0.4 |
| 66 | 12.45 | 20.9 | 0.448 | 0.6401 | 0.4 |
| 67 | 12.59 | 20.7 | 0.577 | 0.6388 | 0.7 |
| 68 | 12.67 | 20.7 | 0.515 | 0.6429 | 0.6 |
| 69 | 13.27 | 20.0 | 1.053 | 0.5885 | 2.5 |
| 70 | 13.38 | 19.9 | 1.210 | 0.5069 | 4.1 |
| 71 | 13.50 | 19.8 | 1.388 | 0.5453 | 4.8 |
| 72 | 13.67 | 19.6 | 1.207 | 0.5537 | 3.6 |
| 73 | 14.30 | 18.9 | 0.725 | 0.4311 | 1.4 |
| 74 | 14.41 | 18.8 | 0.602 | 0.4519 | 1.2 |
| 75 | 14.47 | 18.7 | 0.597 | 0.4876 | 1.2 |
| 76 | 14.55 | 18.7 | 0.749 | 0.4501 | 2.0 |
| 77 | 14.71 | 18.5 | 0.611 | 0.4683 | 1.1 |
| 78 | 14.80 | 18.4 | 0.679 | 0.5382 | 1.0 |
| 79 | 14.86 | 18.3 | 0.592 | 0.5578 | 0.7 |
| 80 | 14.93 | 18.3 | 0.608 | 0.5866 | 0.8 |
| 81 | 15.05 | 18.1 | 0.555 | 0.6714 | 0.6 |
| 82 | 15.12 | 18.1 | 0.657 | 0.6758 | 1.0 |
| 83 | 15.19 | 18.0 | 0.655 | 0.7043 | 0.8 |
| 84 | 15.32 | 17.8 | 0.673 | 0.7198 | 0.9 |
| 85 | 15.55 | 17.6 | 0.543 | 0.4759 | 0.9 |
| 86 | 15.68 | 17.5 | 0.567 | 0.4332 | 1.2 |
| 87 | 15.82 | 17.3 | 0.537 | 0.3969 | 1.0 |
| 88 | 15.94 | 17.2 | 0.637 | 0.4042 | 1.3 |
| 89 | 16.10 | 17.0 | 0.519 | 0.4603 | 0.6 |
| 90 | 16.19 | 16.9 | 0.542 | 0.4705 | 0.6 |
| 91 | 16.28 | 16.8 | 0.615 | 0.4970 | 0.8 |
| 92 | 16.34 | 16.8 | 0.635 | 0.5055 | 0.8 |
| 93 | 16.52 | 16.6 | 0.555 | 0.5058 | 0.8 |
| 94 | 16.61 | 16.5 | 0.582 | 0.5461 | 0.9 |
| 95 | 16.72 | 16.4 | 0.662 | 0.5331 | 0.9 |
| 96 | 16.83 | 16.3 | 0.659 | 0.5637 | 0.8 |
| 97 | 18.01 | 15.0 | 0.702 | 0.6904 | 0.8 |
| 98 | 18.14 | 14.9 | 0.738 | 0.6858 | 1.0 |
| 99 | 18.29 | 14.7 | 0.619 | 0.6554 | 0.7 |
| 100 | 18.46 | 14.6 | 0.613 | 0.6709 | 0.6 |
| 101 | 18.98 | 14.1 | 0.618 | 0.6112 | 0.6 |
| 102 | 19.19 | 13.8 | 0.559 | 0.6477 | 0.5 |
| 103 | 19.38 | 13.7 | 0.449 | 0.7011 | 0.3 |
| 104 | 19.51 | 13.5 | 0.301 | 0.7653 | 0.1 |
| 105 | 24.16 | 9.3 | 2.301 | 0.9830 | 3.5 |
| 106 | 24.23 | 9.3 | 2.288 | 0.9704 | 3.3 |
| 107 | 24.34 | 9.2 | 2.233 | 0.9487 | 3.1 |
| 108 | 24.48 | 9.1 | 2.328 | 0.9360 | 3.5 |
| 109 | 24.66 | 9.0 | 2.094 | 0.9602 | 2.7 |
| 110 | 24.77 | 8.9 | 2.076 | 0.9171 | 2.8 |
| 111 | 24.92 | 8.7 | 2.167 | 0.8915 | 3.1 |
| 112 | 25.18 | 8.6 | 2.237 | 0.8665 | 3.4 |
| 113 | 27.12 | 7.2 | 1.226 | 0.7686 | 1.2 |
| 114 | 27.20 | 7.2 | 1.233 | 0.7846 | 1.2 |
| 115 | 27.38 | 7.1 | 1.206 | 0.7976 | 1.1 |
| 116 | 27.50 | 7.0 | 1.283 | 0.7263 | 1.3 |
| 117 | 27.81 | 6.8 | 1.444 | 0.8883 | 1.2 |
| 118 | 27.87 | 6.8 | 1.466 | 0.8836 | 1.2 |
| 119 | 28.01 | 6.7 | 1.638 | 0.9033 | 1.4 |
| 120 | 28.22 | 6.5 | 1.544 | 0.7573 | 1.4 |
| 121 | 29.32 | 5.9 | 0.691 | 0.5359 | 0.4 |
| 122 | 29.46 | 5.8 | 0.768 | 0.5447 | 0.6 |
| 123 | 29.66 | 5.7 | 0.643 | 0.5500 | 0.4 |
| 124 | 29.83 | 5.6 | 0.900 | 0.5233 | 0.8 |
| 125 | 30.40 | 5.3 | 0.640 | 0.5312 | 0.3 |
| 126 | 30.48 | 5.3 | 0.646 | 0.5343 | 0.3 |
| 127 | 30.62 | 5.2 | 0.641 | 0.5331 | 0.3 |
| 128 | 30.73 | 5.2 | 0.553 | 0.5988 | 0.2 |
| 129 | 108.91 | 0.0 | 0.233 | the rule fails | 0.0 |
| 130 | 109.14 | 0.0 | 0.163 | the rule fails | 0.0 |
| 131 | 109.27 | 0.0 | 0.262 | the rule fails | 0.0 |
| 132 | 109.38 | 0.0 | 0.206 | the rule fails | 0.0 |
| 133 | 109.41 | 0.0 | 0.270 | the rule fails | 0.0 |
| 134 | 109.47 | 0.0 | 0.321 | the rule fails | 0.0 |
| 135 | 109.58 | 0.0 | 0.436 | the rule fails | 0.0 |
| 136 | 109.66 | 0.0 | 0.505 | 7.7323 | 0.0 |
| 137 | 111.56 | 0.0 | 0.231 | the rule fails | 0.0 |
| 138 | 111.74 | 0.0 | 0.237 | the rule fails | 0.0 |
| 139 | 111.78 | 0.0 | 0.270 | the rule fails | 0.0 |
| 140 | 111.80 | 0.0 | 0.255 | the rule fails | 0.0 |
| 141 | 111.84 | 0.0 | 0.247 | the rule fails | 0.0 |
| 142 | 111.88 | 0.0 | 0.249 | the rule fails | 0.0 |
| 143 | 111.91 | 0.0 | 0.262 | the rule fails | 0.0 |
| 144 | 111.95 | 0.0 | 0.266 | the rule fails | 0.0 |

The heat capacity comes to 2.57 MJ/(m³ K), and the last column to 2.86 W/(m K). The mean mode moves at 0.96 km/s and has a width of 0.32 THz, against a mean spacing between branches of 112.13/144 = 0.78 THz. Weighted by the particle conductivity, the median speed is 1.89 km/s, the median lifetime 8.9 ps and the median mean free path 11 nm.

#### The conductivity

Conductivities are in W/(m K). x, y and z are the Cartesian axes in which the conventional cell's unit vectors are a = (1.000, 0.000, 0.000), b = (−0.033, 0.999, 0.000), c = (−0.009, −0.129, 0.992).

| T (K) | xx | yy | zz | yz | xz | xy | Mean as particles | Mean between branches | Mean in total | Width ÷ frequency, capped at 100%, mean by heat capacity |
| --- | --- | --- | --- | --- | --- | --- | --- | --- | --- | --- |
| 50 | 19.227 | 15.648 | 32.900 | −1.095 | −1.827 | −0.423 | 22.519 | 0.073 | 22.592 | 0.2% |
| 100 | 9.425 | 7.125 | 13.555 | −0.489 | −0.697 | −0.242 | 9.801 | 0.234 | 10.035 | 0.6% |
| 150 | 6.439 | 4.738 | 8.375 | −0.294 | −0.434 | −0.169 | 6.136 | 0.381 | 6.518 | 1.1% |
| 200 | 4.988 | 3.657 | 6.144 | −0.210 | −0.321 | −0.132 | 4.437 | 0.493 | 4.930 | 1.6% |
| 300 | 3.616 | 2.672 | 4.196 | −0.138 | −0.219 | −0.094 | 2.863 | 0.632 | 3.495 | 2.7% |
| 400 | 2.958 | 2.218 | 3.324 | −0.104 | −0.171 | −0.075 | 2.124 | 0.709 | 2.834 | 3.6% |
| 500 | 2.562 | 1.957 | 2.829 | −0.083 | −0.143 | −0.062 | 1.694 | 0.756 | 2.449 | 4.6% |
| 600 | 2.295 | 1.786 | 2.507 | −0.068 | −0.125 | −0.053 | 1.410 | 0.786 | 2.196 | 5.5% |
| 750 | 2.023 | 1.617 | 2.189 | −0.053 | −0.106 | −0.044 | 1.128 | 0.815 | 1.943 | 6.9% |
| 900 | 1.840 | 1.506 | 1.979 | −0.043 | −0.093 | −0.037 | 0.940 | 0.835 | 1.775 | 8.2% |

At 300 K the principal values are 2.65, 3.56 and 4.28, and the terms between branches give 18% of the mean. From 300 to 600 K the mean goes as T to the power −0.67, where particles with a classical heat capacity would give −1. The value at 50 K hangs on few modes, and is the least sure.

With the heat capacity C, the mean conductivity gives the diffusivity κ/C, which sets how fast a change of temperature spreads, and the effusivity √(κC), which sets how much heat a surface takes up.

| T (K) | κ (W/(m K)) | C (MJ/(m³ K)) | Diffusivity (mm²/s) | Effusivity (W √s/(m² K)) |
| --- | --- | --- | --- | --- |
| 100 | 10.0 | 1.16 | 8.67 | 3410 |
| 300 | 3.49 | 2.57 | 1.36 | 3000 |
| 600 | 2.20 | 3.29 | 0.668 | 2690 |

#### Which phonons carry it

| Frequency (THz) | Particle conductivity at 300 K (mW/(m K)) |
| --- | --- |
| 0.00 to 5.61 | 2489.8 |
| 5.61 to 11.21 | 266.3 |
| 11.21 to 16.82 | 62.4 |
| 16.82 to 22.43 | 5.4 |
| 22.43 to 28.03 | 32.4 |
| 28.03 to 33.64 | 6.2 |
| 33.64 to 39.25 | 0.0 |
| 39.25 to 44.85 | 0.0 |
| 44.85 to 50.46 | 0.0 |
| 50.46 to 56.07 | 0.0 |
| 56.07 to 61.68 | 0.0 |
| 61.68 to 67.28 | 0.0 |
| 67.28 to 72.89 | 0.0 |
| 72.89 to 78.50 | 0.0 |
| 78.50 to 84.10 | 0.0 |
| 84.10 to 89.71 | 0.0 |
| 89.71 to 95.32 | 0.0 |
| 95.32 to 100.92 | 0.0 |
| 100.92 to 106.53 | 0.0 |
| 106.53 to 112.14 | 0.0 |

| Mean free path up to (nm) | Share of the particle conductivity |
| --- | --- |
| 0.24 | 0.5% |
| 0.48 | 2.2% |
| 0.96 | 5.6% |
| 1.9 | 13.7% |
| 3.9 | 24.2% |
| 7.7 | 40.0% |
| 15 | 57.2% |
| 31 | 77.1% |
| 62 | 87.9% |

Walls a distance L apart add a rate of about v/L to each mode. This is the mean conductivity with them, taking the terms between branches as unchanged, beside that of an isotopically pure crystal.

| T (K) | Large crystal | L = 10 nm | L = 30 nm | L = 100 nm | L = 1,000 nm | No isotopes |
| --- | --- | --- | --- | --- | --- | --- |
| 100 | 10.0 | 2.21 | 3.89 | 6.14 | 9.21 | 10.3 |
| 300 | 3.49 | 2.03 | 2.58 | 3.06 | 3.44 | 3.52 |
| 600 | 2.20 | 1.69 | 1.92 | 2.08 | 2.18 | 2.21 |

#### Convergence

At 300 K, as means over directions in W/(m K):

| Run | Wave vectors | Range of the constants (Å) | As particles | Between branches | Total |
| --- | --- | --- | --- | --- | --- |
| Main | 99 | 4.58 | 2.863 | 0.632 | 3.495 |
| Coarser mesh | 36 | 4.58 | 1.759 | 1.052 | 2.811 |
| Coarser mesh and shorter range | 36 | 3.76 | 1.653 | 1.056 | 2.709 |

The runs' differences give an error bar on the mean at 300 K. Where the finer mesh gives more, what a mesh misses is taken to go as its spacing.

| Source | Arithmetic | Change (W/(m K)) |
| --- | --- | --- |
| Mesh, carried on to an endless one | (3.495 − 2.811)/(∛(99/36) − 1) | 1.706 |
| Range of the constants | 2.709 − 2.811 | −0.102 |

The root of the sum of their squares is 1.709 W/(m K).

A finite mesh misses the longest sound waves, and relaxation times treat collisions that keep the crystal momentum as if they resisted the flow. Both tend to make the value too low, and leaving out four-phonon scattering and defects makes it too high.

### The polymorph's values

| T (K) | Mean over directions (W/(m K)) | Share from coherence between branches | Spread among orderings |
| --- | --- | --- | --- |
| 100 | 9.78 | 3% | 0.16 |
| 200 | 4.83 | 11% | 0.060 |
| 300 | 3.44 | 19% | 0.031 |
| 600 | 2.18 | 37% | 0.0069 |
| 900 | 1.77 | 48% | 0.00016 |

At 300 K the mean is 3.4 ± 1.6 W/(m K). That bar is the mean's alone, and covers the mesh and the range of the third-order constants, but those constants weren't tested against DFT for ordering F2-1 or ordering F2-2. It doesn't cover the harmonic supercell's size, four-phonon scattering, the shift of frequencies with temperature or defects, which may matter more.

At 300 K ordering F2-1 conducts 3.49, 2.56 and 4.24 W/(m K) along its conventional axes a, b and c. Half of its particle part comes from mean free paths under 11 nm, and grains of 30 nm would bring the average over the orderings down to 2.56 W/(m K).

The error bar is the weighted mean of the orderings' own, which are 1.534 for ordering F2-1 and 1.709 for ordering F2-2. In ordering F2-1 a coarser mesh changes the value at 300 K by −18%, so it isn't converged to better than that. In ordering F2-2 a coarser mesh changes the value at 300 K by −20%, so it isn't converged to better than that. With the force constants interpolated between the supercell's own wave vectors, ordering F2-2 has imaginary modes down to 0.07i THz, which are left out of any sum that meets them. They may be artefacts of that interpolation. In ordering F2-1 48% of the rms force at 100 K isn't harmonic, so its values at that temperature and above are rough. In ordering F2-2 49% of the rms force at 100 K isn't harmonic, so its values at that temperature and above are rough. No separate long-range electric term is added to the phonons, so the splitting of longitudinal from transverse optical modes is missing at Γ and rough near it. The values are for a perfect crystal, and assume that the phase survives at each temperature.



Further known sources of error: the mesh of k-points or wave vectors.

## Inelastic neutron scattering of polymorph F2

The phonons here are calculated in the learned interatomic potential that was used for the structure search.

A neutron that creates a phonon loses that phonon's energy, so the scattering at each momentum transfer Q maps the spectrum. For one mode of angular frequency ω and eigenvector e, the strength is |Σ b·exp(−Q·U·Q/2)·(Q·e)/√m|²·(n + 1)·ħ/(2ω). Σ runs over the primitive cell's N atoms, b is the natural element's coherent scattering length in pymatgen's table, U the atom's mean square displacement, m its mass and n the mode's occupation. The dynamical matrix is taken at Q with the atoms' positions in its phases, so e already holds the phase factor through which the atoms interfere. S(Q, E) is the sum of the strengths in an energy bin, averaged over the directions of Q, and divided by N and by the bin's width. Modes under 0.1 THz are left out.

Polymorph F2 is an ensemble of orderings. This covers ordering F2-1 (P1, 48 atoms) and ordering F2-2 (P1, 48 atoms), which stand for 73% and 27% of its weight at 300 K, each for itself and for any uncalculated orderings that are assigned to it.

### Ordering F2-1

The phonons are the learned potential's, from a supercell of 576 atoms. In each of 40 shells of Q, 0.25 1/Å thick, 100 vectors were drawn at random. The table gives S(Q, E) in thousandths of fm² per meV and atom, averaged over ranges of Q in 1/Å. Empty rows are skipped. Below the optical modes the scattering comes from few of the vectors, and is the least sure. Warming fills the low modes, but its thermal factor also weakens every one-phonon line, so the warm spectrum can lie under the cold one at high energies.

| Energy (meV) | 20 K, Q 0 to 2 | 20 K, Q 2 to 4 | 20 K, Q 4 to 6 | 20 K, Q 6 to 8 | 20 K, Q 8 to 10 | 300 K, Q 2 to 10 |
| --- | --- | --- | --- | --- | --- | --- |
| 0.0 to 2.6 | 0.1 | 10.7 | 14.3 | 23.3 | 48.8 | 118.3 |
| 2.6 to 5.2 | 0.4 | 13.9 | 42.4 | 58.4 | 86.6 | 167.1 |
| 5.2 to 7.7 | 2.3 | 32.5 | 72.6 | 114.5 | 169.4 | 213.0 |
| 7.7 to 10.3 | 3.8 | 34.9 | 86.7 | 153.4 | 207.3 | 203.6 |
| 10.3 to 12.9 | 2.5 | 23.8 | 51.6 | 99.1 | 135.6 | 110.5 |
| 12.9 to 15.5 | 0.2 | 13.1 | 25.1 | 34.4 | 52.1 | 39.6 |
| 15.5 to 18.1 | 0.5 | 21.8 | 55.1 | 62.3 | 91.8 | 64.4 |
| 18.1 to 20.7 | 0.6 | 21.5 | 51.7 | 56.0 | 79.1 | 53.8 |
| 20.7 to 23.2 | 0.9 | 22.6 | 53.0 | 60.6 | 89.8 | 51.6 |
| 23.2 to 25.8 | 0.9 | 22.3 | 53.1 | 60.6 | 84.1 | 47.7 |
| 25.8 to 28.4 | 1.1 | 17.6 | 46.4 | 46.1 | 73.9 | 38.3 |
| 28.4 to 31.0 | 1.1 | 17.0 | 47.1 | 41.2 | 69.1 | 34.6 |
| 31.0 to 33.6 | 0.9 | 10.5 | 28.4 | 31.0 | 43.0 | 21.5 |
| 33.6 to 36.1 | 0.8 | 10.9 | 31.1 | 32.0 | 48.8 | 22.7 |
| 36.1 to 38.7 | 0.7 | 8.8 | 26.5 | 32.0 | 45.1 | 19.9 |
| 38.7 to 41.3 | 0.4 | 4.1 | 12.0 | 19.7 | 30.9 | 11.0 |
| 41.3 to 43.9 | 0.0 | 0.2 | 0.6 | 0.5 | 0.6 | 0.3 |
| 43.9 to 46.5 | 0.4 | 6.8 | 15.4 | 25.7 | 31.7 | 13.4 |
| 46.5 to 49.1 | 0.3 | 3.5 | 9.2 | 14.6 | 18.6 | 7.5 |
| 49.1 to 51.6 | 0.4 | 4.1 | 12.6 | 21.4 | 25.8 | 10.2 |
| 51.6 to 54.2 | 0.5 | 6.6 | 17.8 | 29.3 | 39.0 | 14.5 |
| 54.2 to 56.8 | 0.2 | 2.6 | 5.4 | 9.8 | 11.4 | 4.6 |
| 56.8 to 59.4 | 0.3 | 3.6 | 8.5 | 14.5 | 17.0 | 6.7 |
| 59.4 to 62.0 | 0.8 | 9.7 | 25.7 | 37.8 | 53.5 | 19.2 |
| 62.0 to 64.5 | 0.9 | 9.8 | 23.2 | 32.4 | 38.4 | 15.7 |
| 64.5 to 67.1 | 1.8 | 16.7 | 32.2 | 43.5 | 44.5 | 20.3 |
| 67.1 to 69.7 | 1.0 | 8.5 | 16.2 | 22.0 | 22.2 | 10.3 |
| 69.7 to 72.3 | 0.1 | 1.0 | 2.1 | 3.8 | 3.9 | 1.6 |
| 72.3 to 74.9 | 0.8 | 6.9 | 11.1 | 15.4 | 12.7 | 6.6 |
| 74.9 to 77.5 | 1.5 | 13.9 | 21.8 | 25.6 | 22.0 | 12.2 |
| 77.5 to 80.0 | 1.9 | 11.4 | 20.0 | 23.3 | 20.4 | 10.6 |
| 80.0 to 82.6 | 1.4 | 6.5 | 10.9 | 13.7 | 11.9 | 6.0 |
| 90.4 to 92.9 | 0.0 | 0.8 | 1.7 | 1.3 | 1.9 | 0.8 |
| 92.9 to 95.5 | 0.3 | 4.3 | 8.6 | 7.2 | 8.3 | 4.2 |
| 95.5 to 98.1 | 0.9 | 7.8 | 15.3 | 14.7 | 13.8 | 7.6 |
| 98.1 to 100.7 | 1.2 | 5.1 | 9.3 | 12.1 | 8.1 | 5.1 |
| 100.7 to 103.3 | 1.6 | 5.3 | 9.6 | 10.9 | 8.8 | 5.0 |
| 103.3 to 105.9 | 1.5 | 5.3 | 14.0 | 13.6 | 11.5 | 6.4 |
| 105.9 to 108.4 | 2.1 | 8.3 | 20.4 | 22.3 | 20.2 | 10.0 |
| 108.4 to 111.0 | 2.9 | 15.6 | 26.7 | 30.9 | 31.3 | 14.9 |
| 111.0 to 113.6 | 1.5 | 8.1 | 16.5 | 19.9 | 17.3 | 8.8 |
| 113.6 to 116.2 | 1.4 | 8.0 | 15.9 | 20.1 | 18.6 | 8.9 |
| 116.2 to 118.8 | 1.1 | 8.0 | 13.9 | 19.7 | 16.5 | 8.3 |
| 118.8 to 121.3 | 2.2 | 10.4 | 20.6 | 25.0 | 24.5 | 11.8 |
| 121.3 to 123.9 | 2.6 | 15.6 | 28.2 | 36.6 | 31.7 | 16.8 |
| 123.9 to 126.5 | 2.5 | 10.3 | 19.0 | 28.2 | 23.6 | 12.1 |
| 126.5 to 129.1 | 2.8 | 8.1 | 11.6 | 16.7 | 18.6 | 8.1 |
| 449.2 to 451.8 | 0.4 | 2.3 | 5.2 | 8.1 | 7.8 | 3.2 |
| 451.8 to 454.4 | 1.2 | 6.6 | 14.3 | 24.1 | 23.1 | 9.3 |
| 454.4 to 457.0 | 0.1 | 0.6 | 1.0 | 1.9 | 2.1 | 0.8 |
| 459.6 to 462.2 | 0.4 | 2.5 | 5.2 | 7.9 | 7.7 | 2.8 |
| 462.2 to 464.7 | 1.6 | 6.2 | 14.3 | 22.1 | 20.9 | 7.5 |

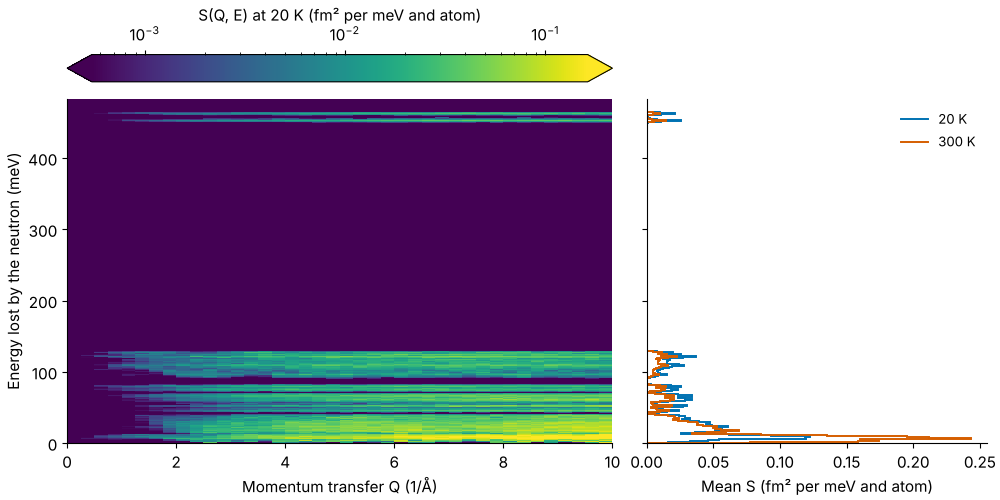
The coherent one-phonon scattering by a powder of ordering F2-1 at 20 K (left, on a logarithmic scale), and its mean over Q from 2 to 10 1/Å at two temperatures (right). The speckle comes from sampling 100 vectors in each shell of Q.

These are the peaks of the mean spectrum at 20 K. A peak is a bin, 1.29 meV wide, that stands over three combined standard errors above the dip between it and any higher one. The search starts after the first bin that lies wholly above 0.1 THz, and at most the ten highest are listed.

| Energy (meV) | THz | S (fm² per meV and atom) | Standard error of S over ten batches of directions |
| --- | --- | --- | --- |
| 9.7 | 2.34 | 0.1224 | ±0.0036 |
| 17.4 | 4.21 | 0.0640 | ±0.0020 |
| 23.9 | 5.77 | 0.0610 | ±0.0023 |
| 34.2 | 8.27 | 0.0326 | ±0.0011 |
| 52.3 | 12.64 | 0.0306 | ±0.0007 |
| 61.3 | 14.83 | 0.0342 | ±0.0010 |
| 65.2 | 15.76 | 0.0342 | ±0.0007 |
| 109.1 | 26.38 | 0.0282 | ±0.0009 |
| 122.0 | 29.50 | 0.0369 | ±0.0011 |
| 452.5 | 109.41 | 0.0260 | ±0.0006 |

### Ordering F2-2

The phonons are the learned potential's, from a supercell of 576 atoms. In each of 40 shells of Q, 0.25 1/Å thick, 100 vectors were drawn at random. The table gives S(Q, E) in thousandths of fm² per meV and atom, averaged over ranges of Q in 1/Å. Empty rows are skipped. Below the optical modes the scattering comes from few of the vectors, and is the least sure. Warming fills the low modes, but its thermal factor also weakens every one-phonon line, so the warm spectrum can lie under the cold one at high energies.

| Energy (meV) | 20 K, Q 0 to 2 | 20 K, Q 2 to 4 | 20 K, Q 4 to 6 | 20 K, Q 6 to 8 | 20 K, Q 8 to 10 | 300 K, Q 2 to 10 |
| --- | --- | --- | --- | --- | --- | --- |
| 0.0 to 2.6 | 0.1 | 11.1 | 18.7 | 30.9 | 44.6 | 135.1 |
| 2.6 to 5.2 | 0.4 | 14.0 | 44.7 | 60.0 | 85.3 | 170.7 |
| 5.2 to 7.8 | 2.3 | 32.6 | 72.2 | 114.9 | 168.8 | 211.2 |
| 7.8 to 10.4 | 3.8 | 33.1 | 84.0 | 149.9 | 203.7 | 197.2 |
| 10.4 to 13.0 | 2.4 | 24.2 | 51.6 | 101.7 | 136.4 | 111.5 |
| 13.0 to 15.6 | 0.2 | 11.8 | 24.0 | 32.2 | 51.2 | 37.4 |
| 15.6 to 18.1 | 0.4 | 22.0 | 53.5 | 59.5 | 87.1 | 62.1 |
| 18.1 to 20.7 | 0.6 | 22.0 | 53.0 | 58.7 | 87.4 | 56.2 |
| 20.7 to 23.3 | 0.9 | 21.6 | 50.8 | 57.0 | 82.0 | 48.6 |
| 23.3 to 25.9 | 1.0 | 23.0 | 55.4 | 61.5 | 88.3 | 49.0 |
| 25.9 to 28.5 | 1.0 | 17.1 | 46.6 | 46.0 | 71.1 | 37.3 |
| 28.5 to 31.1 | 1.1 | 17.2 | 48.5 | 42.3 | 69.5 | 35.2 |
| 31.1 to 33.7 | 0.9 | 10.5 | 26.7 | 30.9 | 44.2 | 21.0 |
| 33.7 to 36.3 | 0.7 | 10.9 | 31.0 | 32.3 | 48.4 | 22.5 |
| 36.3 to 38.9 | 0.7 | 8.7 | 26.1 | 32.6 | 48.2 | 20.1 |
| 38.9 to 41.5 | 0.4 | 3.7 | 10.7 | 17.5 | 24.5 | 9.4 |
| 41.5 to 44.1 | 0.0 | 0.3 | 0.9 | 1.1 | 1.1 | 0.6 |
| 44.1 to 46.7 | 0.4 | 6.9 | 15.2 | 25.3 | 32.2 | 13.4 |
| 46.7 to 49.3 | 0.3 | 3.7 | 10.2 | 15.7 | 20.5 | 8.1 |
| 49.3 to 51.9 | 0.4 | 4.8 | 14.5 | 25.1 | 31.8 | 12.0 |
| 51.9 to 54.4 | 0.4 | 5.8 | 15.4 | 27.2 | 33.3 | 12.8 |
| 54.4 to 57.0 | 0.2 | 2.5 | 5.4 | 7.8 | 10.2 | 4.1 |
| 57.0 to 59.6 | 0.4 | 4.4 | 10.7 | 17.7 | 21.0 | 8.3 |
| 59.6 to 62.2 | 1.0 | 10.9 | 28.6 | 42.7 | 57.7 | 21.1 |
| 62.2 to 64.8 | 0.9 | 9.5 | 20.9 | 27.7 | 33.4 | 13.8 |
| 64.8 to 67.4 | 1.6 | 14.8 | 28.2 | 37.8 | 38.8 | 17.8 |
| 67.4 to 70.0 | 1.1 | 8.4 | 16.3 | 21.8 | 22.2 | 10.2 |
| 70.0 to 72.6 | 0.2 | 1.8 | 2.9 | 5.3 | 5.6 | 2.3 |
| 72.6 to 75.2 | 0.9 | 6.5 | 10.6 | 14.6 | 12.0 | 6.3 |
| 75.2 to 77.8 | 1.2 | 13.4 | 20.8 | 25.7 | 22.3 | 11.9 |
| 77.8 to 80.4 | 2.4 | 13.2 | 23.0 | 26.8 | 23.4 | 12.3 |
| 80.4 to 83.0 | 1.0 | 4.6 | 8.3 | 9.6 | 8.6 | 4.4 |
| 90.7 to 93.3 | 0.1 | 2.4 | 5.0 | 4.1 | 4.6 | 2.4 |
| 93.3 to 95.9 | 0.4 | 4.7 | 9.1 | 8.4 | 9.9 | 4.7 |
| 95.9 to 98.5 | 0.9 | 6.9 | 13.1 | 13.9 | 11.0 | 6.7 |
| 98.5 to 101.1 | 1.3 | 4.9 | 9.5 | 11.2 | 7.6 | 4.9 |
| 101.1 to 103.7 | 1.5 | 4.9 | 10.1 | 11.4 | 9.6 | 5.2 |
| 103.7 to 106.3 | 1.6 | 5.9 | 15.3 | 14.7 | 12.5 | 7.0 |
| 106.3 to 108.9 | 2.2 | 9.4 | 20.0 | 23.4 | 22.0 | 10.5 |
| 108.9 to 111.5 | 2.5 | 12.9 | 22.4 | 26.3 | 25.9 | 12.5 |
| 111.5 to 114.1 | 1.6 | 8.8 | 17.8 | 20.7 | 18.6 | 9.4 |
| 114.1 to 116.7 | 1.4 | 8.7 | 16.6 | 21.9 | 19.3 | 9.5 |
| 116.7 to 119.3 | 1.0 | 7.0 | 12.4 | 16.5 | 14.4 | 7.1 |
| 119.3 to 121.9 | 2.1 | 10.5 | 20.9 | 25.0 | 24.9 | 11.9 |
| 121.9 to 124.5 | 2.9 | 16.0 | 29.3 | 40.4 | 34.4 | 17.9 |
| 124.5 to 127.0 | 2.4 | 10.0 | 17.4 | 25.3 | 22.0 | 11.2 |
| 127.0 to 129.6 | 2.5 | 7.4 | 11.2 | 15.6 | 17.6 | 7.6 |
| 448.6 to 451.2 | 0.3 | 1.5 | 3.4 | 5.9 | 5.3 | 2.2 |
| 451.2 to 453.7 | 1.2 | 7.1 | 15.4 | 25.3 | 24.5 | 9.9 |
| 453.7 to 456.3 | 0.2 | 0.8 | 1.6 | 2.8 | 3.1 | 1.1 |
| 458.9 to 461.5 | 0.1 | 1.2 | 2.3 | 3.7 | 3.7 | 1.3 |
| 461.5 to 464.1 | 1.9 | 7.4 | 17.1 | 26.3 | 24.8 | 8.9 |

These are the peaks of the mean spectrum at 20 K. A peak is a bin, 1.30 meV wide, that stands over three combined standard errors above the dip between it and any higher one. The search starts after the first bin that lies wholly above 0.1 THz, and at most the ten highest are listed.

| Energy (meV) | THz | S (fm² per meV and atom) | Standard error of S over ten batches of directions |
| --- | --- | --- | --- |
| 7.1 | 1.72 | 0.1184 | ±0.0028 |
| 17.5 | 4.23 | 0.0597 | ±0.0017 |
| 24.0 | 5.80 | 0.0588 | ±0.0014 |
| 34.4 | 8.31 | 0.0315 | ±0.0014 |
| 51.2 | 12.38 | 0.0361 | ±0.0013 |
| 61.6 | 14.89 | 0.0381 | ±0.0009 |
| 65.5 | 15.83 | 0.0300 | ±0.0004 |
| 75.8 | 18.34 | 0.0311 | ±0.0005 |
| 79.7 | 19.28 | 0.0280 | ±0.0004 |
| 122.5 | 29.62 | 0.0416 | ±0.0010 |

### Limits

As a test, six supercells were drawn from the harmonic phonons' own distribution of displacements, with zero-point motion. This is the rms force that the harmonic constants miss in them, as a share of the whole, at the first of 100, 300 and 600 K where it passes 40%. A large share need not shift an element's mean frequency much.

| T (K) | All atoms of ordering F2-1 | H | Li | O | Ag |
| --- | --- | --- | --- | --- | --- |
| 100 | 48% | 48% | 27% | 48% | 20% |

| T (K) | All atoms of ordering F2-2 | H | Li | O | Ag |
| --- | --- | --- | --- | --- | --- |
| 100 | 49% | 49% | 28% | 49% | 20% |

The bars cover the sampling alone. Incoherent scattering, absorption, scattering by several phonons and the modes' widths are left out, as is which Q and E an instrument can reach. With the force constants interpolated between the supercell's own wave vectors, ordering F2-2 has imaginary modes down to 0.07i THz, which are left out of any sum that meets them. They may be artefacts of that interpolation. In ordering F2-1 48% of the rms force at 100 K isn't harmonic, so its values at that temperature and above are rough. In ordering F2-2 49% of the rms force at 100 K isn't harmonic, so its values at that temperature and above are rough. No separate long-range electric term is added to the phonons, so the splitting of longitudinal from transverse optical modes is missing at Γ and rough near it. Ordinary hydrogen scatters mostly incoherently, so a measured spectrum would follow its own motion instead.

## Powder patterns and thermal motion of polymorph F2

DFT here is VASP in r²SCAN+rVV10.

The phonons here are calculated in the learned interatomic potential that was used for the structure search.

A powder pattern is how a laboratory would recognise the phase. The lines' places follow from the cell by Bragg's law, λ = 2d sin θ, and their strengths from the structure factor F = Σ f·exp(−2π² g·U·g)·exp(2πi g·r), summed over the atoms. Here g is the reciprocal vector of length 1/d, r an atom's place, U its tensor of mean square displacements, and f its scattering strength. For X-rays f starts at the atomic number and falls with sin θ/λ, and for neutrons it's a fixed length, which doesn't grow with the atomic number. Both come from standard tables for neutral, natural atoms. The wavelength is set to λ = 1.5406 Å (copper Kα₁) throughout.

Polymorph F2 is an ensemble of orderings. Patterns were simulated for ordering F2-1 (P1, 48 atoms) and ordering F2-2 (P1, 48 atoms), which stand for 73% and 27% of its weight at 300 K, each for itself and for any uncalculated orderings that are assigned to it. The drawn pattern is their sum with those weights. Each is a periodic ordering, so disorder within a crystal isn't included.

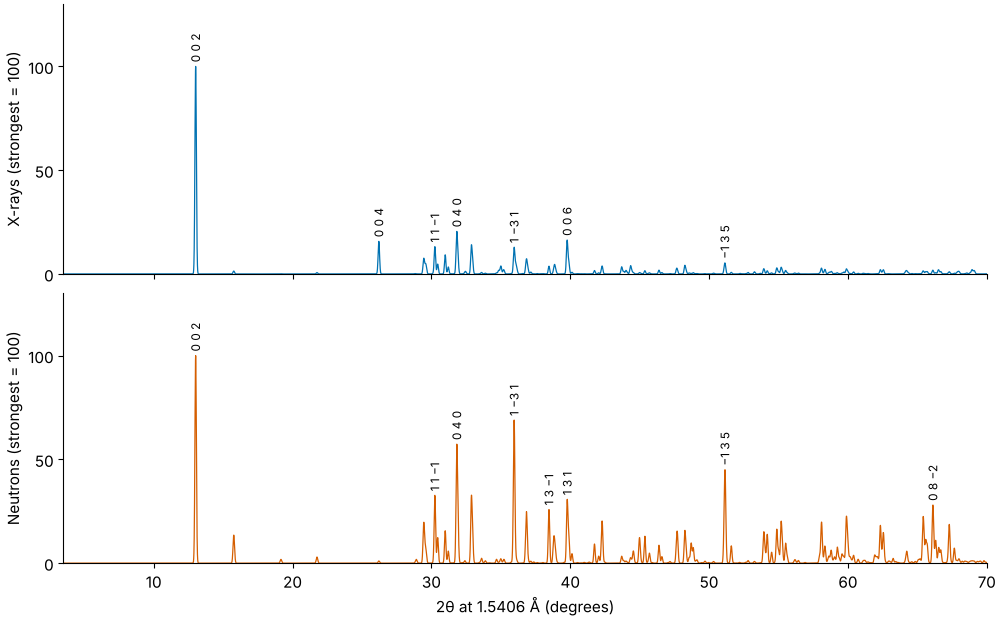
The calculated powder pattern of ordering F2-1 and ordering F2-2, added by their weights as separate crystallites, for X-rays (top) and neutrons (bottom). Lines are given a full width of 0.12°, and some strong peaks are labelled, in the conventional cell of ordering F2-1, by the reflection that adds the most at their top.

### Ordering F2-1

DFT's static cell, in P1, has a = 3.125, b = 11.189 and c = 13.645 Å, with α = 97.5°, β = 90.8° and γ = 93.6°. The thermal strain comes from the learned potential's phonons in twelve strained cells. To first order it is the elastic compliance times Σ E·γ/V, where E is a mode's energy with its zero-point part, γ its Grüneisen tensor and V the volume. At 300 K that gives 1.41%, 1.51% and 0.43% along a, b and c. The cell then has a = 3.169, b = 11.360 and c = 13.704 Å, with α = 97.2°, β = 90.9° and γ = 94.0°, which is 3.4% larger in volume. The fractional coordinates are left as DFT's.

#### Thermal motion

An atom of mass m has U = Σ E·e·e*/(m·ω²), averaged over the mesh's wave vectors and summed over the branches, where E is a mode's energy with its zero-point part and e the atom's part of its eigenvector. These come from the learned potential's harmonic phonons, on a mesh of 18×4×4. A finite mesh misses a little of the longest waves' motion. At 300 K the distinct sites have the following, in Å², with B = 8π²U for the mean.

| Element and Wyckoff letter | x | y | z | Least U | Middle | Greatest | Mean U | B |
| --- | --- | --- | --- | --- | --- | --- | --- | --- |
| H a | 0.7957 | 0.7628 | 0.4355 | 0.0220 | 0.0299 | 0.0419 | 0.0313 | 2.47 |
| H a | 0.2237 | 0.6297 | 0.1107 | 0.0270 | 0.0323 | 0.0504 | 0.0366 | 2.89 |
| H a | 0.2346 | 0.2590 | 0.4332 | 0.0217 | 0.0299 | 0.0421 | 0.0312 | 2.46 |
| H a | 0.3492 | 0.9036 | 0.4437 | 0.0249 | 0.0331 | 0.0556 | 0.0379 | 2.99 |
| H a | 0.6318 | 0.4162 | 0.4457 | 0.0250 | 0.0343 | 0.0546 | 0.0380 | 3.00 |
| H a | 0.7902 | 0.7782 | 0.1179 | 0.0217 | 0.0294 | 0.0406 | 0.0305 | 2.41 |
| H a | 0.6591 | 0.1291 | 0.1088 | 0.0255 | 0.0330 | 0.0507 | 0.0364 | 2.88 |
| H a | 0.2860 | 0.2796 | 0.1163 | 0.0219 | 0.0302 | 0.0411 | 0.0311 | 2.45 |
| H a | 0.3296 | 0.7626 | 0.9353 | 0.0220 | 0.0304 | 0.0424 | 0.0316 | 2.50 |
| H a | 0.9117 | 0.6211 | 0.6102 | 0.0252 | 0.0330 | 0.0515 | 0.0366 | 2.89 |
| H a | 0.7486 | 0.2589 | 0.9343 | 0.0219 | 0.0300 | 0.0414 | 0.0311 | 2.45 |
| H a | 0.8603 | 0.9016 | 0.9439 | 0.0254 | 0.0330 | 0.0571 | 0.0385 | 3.04 |
| H a | 0.1561 | 0.4155 | 0.9409 | 0.0261 | 0.0327 | 0.0510 | 0.0366 | 2.89 |
| H a | 0.2689 | 0.7810 | 0.6175 | 0.0218 | 0.0302 | 0.0422 | 0.0314 | 2.48 |
| H a | 0.1425 | 0.1333 | 0.6079 | 0.0251 | 0.0332 | 0.0553 | 0.0378 | 2.99 |
| H a | 0.7213 | 0.2766 | 0.6168 | 0.0219 | 0.0302 | 0.0418 | 0.0313 | 2.47 |
| Li a | 0.3153 | 0.6067 | 0.4699 | 0.0140 | 0.0186 | 0.0194 | 0.0173 | 1.37 |
| Li a | 0.7985 | 0.4370 | 0.0833 | 0.0142 | 0.0189 | 0.0195 | 0.0175 | 1.38 |
| Li a | 0.7143 | 0.1027 | 0.4679 | 0.0142 | 0.0178 | 0.0198 | 0.0173 | 1.36 |
| Li a | 0.2734 | 0.9343 | 0.0836 | 0.0142 | 0.0175 | 0.0200 | 0.0172 | 1.36 |
| Li a | 0.8507 | 0.6068 | 0.9684 | 0.0142 | 0.0186 | 0.0197 | 0.0175 | 1.38 |
| Li a | 0.2228 | 0.4326 | 0.5824 | 0.0143 | 0.0185 | 0.0199 | 0.0176 | 1.39 |
| Li a | 0.2256 | 0.1022 | 0.9685 | 0.0141 | 0.0179 | 0.0196 | 0.0172 | 1.36 |
| Li a | 0.7731 | 0.9365 | 0.5832 | 0.0143 | 0.0178 | 0.0198 | 0.0173 | 1.36 |
| O a | 0.8302 | 0.6762 | 0.4252 | 0.0140 | 0.0164 | 0.0189 | 0.0164 | 1.30 |
| O a | 0.7564 | 0.8649 | 0.1285 | 0.0138 | 0.0158 | 0.0191 | 0.0162 | 1.28 |
| O a | 0.3544 | 0.1100 | 0.1145 | 0.0120 | 0.0167 | 0.0237 | 0.0175 | 1.38 |
| O a | 0.2262 | 0.1711 | 0.4225 | 0.0138 | 0.0168 | 0.0183 | 0.0163 | 1.29 |
| O a | 0.2821 | 0.3673 | 0.1269 | 0.0138 | 0.0166 | 0.0187 | 0.0164 | 1.29 |
| O a | 0.3321 | 0.4310 | 0.4370 | 0.0123 | 0.0166 | 0.0257 | 0.0182 | 1.43 |
| O a | 0.9173 | 0.6129 | 0.1159 | 0.0123 | 0.0166 | 0.0239 | 0.0176 | 1.39 |
| O a | 0.6505 | 0.9267 | 0.4372 | 0.0120 | 0.0166 | 0.0242 | 0.0176 | 1.39 |
| O a | 0.3702 | 0.6764 | 0.9241 | 0.0135 | 0.0172 | 0.0188 | 0.0165 | 1.30 |
| O a | 0.2605 | 0.8685 | 0.6288 | 0.0140 | 0.0168 | 0.0183 | 0.0163 | 1.29 |
| O a | 0.8397 | 0.1120 | 0.6142 | 0.0121 | 0.0165 | 0.0245 | 0.0177 | 1.40 |
| O a | 0.7375 | 0.1711 | 0.9232 | 0.0138 | 0.0166 | 0.0183 | 0.0162 | 1.28 |
| O a | 0.7057 | 0.3640 | 0.6271 | 0.0140 | 0.0172 | 0.0183 | 0.0165 | 1.31 |
| O a | 0.8552 | 0.4312 | 0.9361 | 0.0123 | 0.0169 | 0.0243 | 0.0178 | 1.41 |
| O a | 0.2145 | 0.6081 | 0.6152 | 0.0121 | 0.0166 | 0.0244 | 0.0177 | 1.40 |
| O a | 0.1607 | 0.9259 | 0.9376 | 0.0122 | 0.0167 | 0.0243 | 0.0177 | 1.40 |
| Ag a | 0.2886 | 0.4050 | 0.2808 | 0.0120 | 0.0165 | 0.0216 | 0.0167 | 1.32 |
| Ag a | 0.2818 | 0.1347 | 0.2695 | 0.0120 | 0.0164 | 0.0211 | 0.0165 | 1.30 |
| Ag a | 0.7087 | 0.9014 | 0.2817 | 0.0119 | 0.0161 | 0.0214 | 0.0165 | 1.30 |
| Ag a | 0.8637 | 0.6391 | 0.2716 | 0.0121 | 0.0163 | 0.0221 | 0.0168 | 1.33 |
| Ag a | 0.7623 | 0.4037 | 0.7807 | 0.0123 | 0.0165 | 0.0214 | 0.0167 | 1.32 |
| Ag a | 0.7801 | 0.1351 | 0.7698 | 0.0120 | 0.0163 | 0.0211 | 0.0164 | 1.30 |
| Ag a | 0.2177 | 0.9031 | 0.7823 | 0.0121 | 0.0163 | 0.0212 | 0.0166 | 1.31 |
| Ag a | 0.3124 | 0.6371 | 0.7705 | 0.0120 | 0.0166 | 0.0212 | 0.0166 | 1.31 |

| T (K) | Mean U of H | Mean U of Li | Mean U of O | Mean U of Ag |
| --- | --- | --- | --- | --- |
| 0 | 0.0197 | 0.0069 | 0.0046 | 0.0022 |
| 100 | 0.0226 | 0.0090 | 0.0073 | 0.0058 |
| 200 | 0.0279 | 0.0129 | 0.0120 | 0.0112 |
| 300 | 0.0342 | 0.0174 | 0.0170 | 0.0166 |
| 400 | 0.0412 | 0.0221 | 0.0223 | 0.0221 |
| 600 | 0.0563 | 0.0321 | 0.0329 | 0.0330 |
| 900 | 0.0803 | 0.0473 | 0.0490 | 0.0495 |

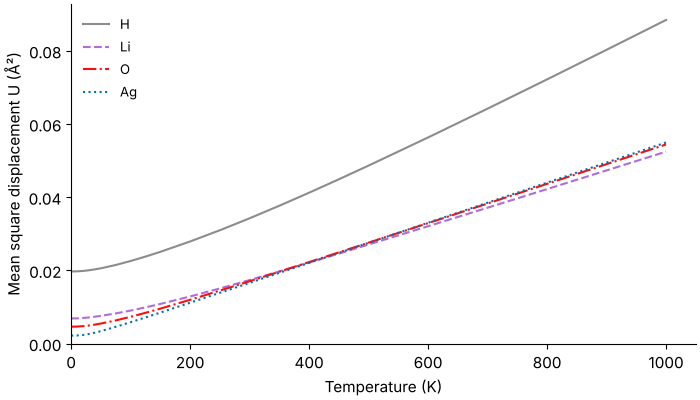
The harmonic mean square displacement along one direction in ordering F2-1, averaged over directions and over each element's atoms. What remains at 0 K is zero-point motion.

#### The strongest X-ray line, worked through

For 0 0 2, d = 6.7954 Å, so 2θ = 13.02° and sin θ/λ = 0.0736 per Å. Each element's sum is over its atoms in the calculated cell of 48, and holds their phases and thermal factors.

| Element | f (electrons) | Sum, real part | Imaginary part |
| --- | --- | --- | --- |
| H | 0.92 | 6.839 | 2.337 |
| Li | 2.46 | 5.667 | 1.911 |
| O | 7.57 | 5.442 | 1.837 |
| Ag | 45.23 | −7.523 | −2.535 |

Adding f times each sum gives |F| = 294.2 electrons. The line's strength is |F|² times the number of equivalent reflections, 2, times the Lorentz and polarisation factor (1 + cos²2θ)/(sin²θ·cos θ) = 152.7. Neutrons have the same form without the factor 1 + cos²2θ.

#### Lines

From 2θ = 3.1° to 70°, 98 distinct reflections reach 1% of the strongest for X-rays or for neutrons. Reflections that overlap are listed apart.

| h k l | d (Å) | 2θ (°) | Equivalents | X-ray F (electrons) | X-ray strength (strongest = 100) | Neutron F (fm) | Neutron strength (strongest = 100) |
| --- | --- | --- | --- | --- | --- | --- | --- |
| 0 0 2 | 6.7954 | 13.02 | 2 | 294.2 | 100.0 | 52.1 | 100.0 |
| 0 2 0 | 5.6198 | 15.76 | 2 | 43.9 | 1.5 | 24.1 | 14.8 |
| 0 2 −2 | 4.6299 | 19.15 | 2 | 13.2 | 0.1 | 10.5 | 1.9 |
| 0 2 2 | 4.0829 | 21.75 | 2 | 41.3 | 0.7 | 15.3 | 3.1 |
| 0 0 4 | 3.3977 | 26.21 | 2 | 242.1 | 16.0 | 10.7 | 1.1 |
| 0 2 −4 | 3.0868 | 28.90 | 2 | 3.3 | 0.0 | 15.6 | 1.9 |
| 1 −1 1 | 3.0314 | 29.44 | 2 | 204.5 | 8.9 | 55.4 | 23.2 |
| −1 1 1 | 3.0165 | 29.59 | 2 | 152.1 | 4.9 | 30.0 | 6.7 |
| 1 1 −1 | 2.9524 | 30.25 | 2 | 298.3 | 17.9 | 78.8 | 44.5 |
| 1 1 1 | 2.8830 | 30.99 | 2 | 256.3 | 12.5 | 55.7 | 21.2 |
| 0 4 0 | 2.8099 | 31.82 | 2 | 367.5 | 24.3 | 102.3 | 68.2 |
| 1 −2 1 | 2.8080 | 31.84 | 2 | 66.5 | 0.8 | 18.0 | 2.1 |
| 0 2 4 | 2.7564 | 32.46 | 2 | 77.2 | 1.0 | 5.0 | 0.2 |
| 0 4 −2 | 2.7219 | 32.88 | 2 | 322.8 | 17.5 | 81.5 | 40.7 |
| 1 2 −1 | 2.6642 | 33.61 | 2 | 72.7 | 0.8 | 21.5 | 2.7 |
| 1 2 1 | 2.5836 | 34.69 | 2 | 68.7 | 0.7 | 20.3 | 2.3 |
| 1 −1 3 | 2.5730 | 34.84 | 2 | 121.1 | 2.2 | 9.1 | 0.5 |
| 1 1 −3 | 2.5612 | 35.01 | 2 | 178.2 | 4.7 | 16.4 | 1.5 |
| −1 1 3 | 2.5458 | 35.22 | 2 | 91.9 | 1.2 | 17.3 | 1.6 |
| 1 −3 1 | 2.4949 | 35.97 | 2 | 311.0 | 13.4 | 118.1 | 72.4 |
| 0 4 2 | 2.4873 | 36.08 | 2 | 200.9 | 5.5 | 23.5 | 2.9 |
| −1 3 1 | 2.4368 | 36.86 | 2 | 243.6 | 7.8 | 73.9 | 27.2 |
| 1 1 3 | 2.4310 | 36.95 | 2 | 158.9 | 3.3 | 24.5 | 3.0 |
| 1 3 −1 | 2.3384 | 38.47 | 2 | 206.4 | 5.1 | 87.4 | 35.1 |
| 0 4 −4 | 2.3150 | 38.87 | 2 | 211.7 | 5.2 | 48.7 | 10.7 |
| 0 0 6 | 2.2651 | 39.76 | 2 | 359.5 | 14.3 | 61.1 | 16.2 |
| 1 3 1 | 2.2638 | 39.79 | 2 | 178.1 | 3.5 | 68.2 | 20.1 |
| 1 −3 3 | 2.2575 | 39.90 | 2 | 217.0 | 5.2 | 52.8 | 12.0 |
| 1 3 −3 | 2.1620 | 41.74 | 2 | 150.0 | 2.2 | 56.2 | 12.5 |
| −1 3 3 | 2.1346 | 42.31 | 2 | 209.3 | 4.2 | 75.5 | 22.1 |
| 1 1 −5 | 2.0696 | 43.70 | 2 | 228.0 | 4.7 | 35.1 | 4.5 |
| 1 −1 5 | 2.0559 | 44.01 | 2 | 157.8 | 2.2 | 18.6 | 1.3 |
| 0 4 4 | 2.0415 | 44.34 | 2 | 238.3 | 4.9 | 30.1 | 3.2 |
| −1 1 5 | 2.0328 | 44.53 | 2 | 90.8 | 0.7 | 40.1 | 5.7 |
| 0 2 6 | 2.0139 | 44.98 | 2 | 93.5 | 0.7 | 62.5 | 13.6 |
| 1 3 3 | 1.9972 | 45.37 | 2 | 160.7 | 2.1 | 71.6 | 17.6 |
| 1 1 5 | 1.9558 | 46.39 | 2 | 177.0 | 2.5 | 58.6 | 11.4 |
| 1 −3 5 | 1.9066 | 47.66 | 2 | 168.1 | 2.1 | 43.6 | 6.0 |
| 1 −5 1 | 1.9041 | 47.73 | 2 | 126.9 | 1.2 | 64.0 | 12.9 |
| 0 4 −6 | 1.8846 | 48.25 | 2 | 270.6 | 5.2 | 80.2 | 19.9 |
| 0 6 0 | 1.8733 | 48.56 | 2 | 95.6 | 0.6 | 34.0 | 3.5 |
| 0 6 −2 | 1.8679 | 48.71 | 2 | 49.2 | 0.2 | 61.6 | 11.5 |
| 1 3 −5 | 1.8624 | 48.86 | 2 | 103.9 | 0.8 | 45.1 | 6.1 |
| 1 2 5 | 1.8331 | 49.70 | 2 | 55.3 | 0.2 | 20.1 | 1.2 |
| −1 3 5 | 1.7851 | 51.13 | 2 | 261.0 | 4.3 | 108.1 | 32.8 |
| 1 5 −1 | 1.7836 | 51.17 | 2 | 210.8 | 2.8 | 100.8 | 28.4 |
| 1 5 1 | 1.7322 | 52.81 | 2 | 126.4 | 0.9 | 23.5 | 1.5 |
| 1 5 −3 | 1.7182 | 53.27 | 2 | 140.4 | 1.1 | 16.7 | 0.7 |
| 0 0 8 | 1.6989 | 53.93 | 2 | 224.3 | 2.8 | 77.3 | 15.4 |
| −1 5 3 | 1.6953 | 54.05 | 2 | 35.2 | 0.1 | 40.6 | 4.2 |
| 1 3 5 | 1.6913 | 54.19 | 2 | 194.0 | 2.1 | 85.9 | 18.8 |
| 1 1 −7 | 1.6717 | 54.87 | 2 | 267.8 | 3.8 | 92.5 | 21.4 |
| 0 4 6 | 1.6631 | 55.18 | 2 | 276.4 | 4.0 | 100.7 | 25.1 |
| 1 −1 7 | 1.6542 | 55.51 | 2 | 207.6 | 2.2 | 72.0 | 12.7 |
| 1 5 3 | 1.5901 | 57.95 | 2 | 99.4 | 0.5 | 43.4 | 4.3 |
| 1 1 7 | 1.5872 | 58.07 | 2 | 164.8 | 1.3 | 44.7 | 4.6 |
| 1 −3 7 | 1.5865 | 58.09 | 2 | 213.5 | 2.1 | 89.2 | 18.2 |
| 2 −1 0 | 1.5807 | 58.33 | 2 | 88.3 | 0.4 | 43.2 | 4.2 |
| 2 0 0 | 1.5803 | 58.35 | 2 | 221.9 | 2.3 | 47.4 | 5.1 |
| 1 6 −1 | 1.5736 | 58.62 | 2 | 64.5 | 0.2 | 30.7 | 2.1 |
| 1 3 −7 | 1.5695 | 58.79 | 2 | 123.9 | 0.7 | 55.0 | 6.8 |
| 0 6 4 | 1.5587 | 59.23 | 2 | 99.3 | 0.4 | 65.0 | 9.4 |
| 2 −2 0 | 1.5508 | 59.56 | 2 | 107.0 | 0.5 | 47.9 | 5.0 |
| 2 1 0 | 1.5495 | 59.62 | 2 | 39.3 | 0.1 | 23.3 | 1.2 |
| 2 0 −2 | 1.5475 | 59.71 | 2 | 152.9 | 1.0 | 27.9 | 1.7 |
| 0 4 −8 | 1.5434 | 59.88 | 2 | 261.0 | 3.0 | 102.9 | 23.1 |
| 0 6 −6 | 1.5433 | 59.88 | 2 | 33.2 | 0.0 | 37.2 | 3.0 |
| −2 1 2 | 1.5418 | 59.95 | 2 | 59.2 | 0.2 | 47.2 | 4.9 |
| 2 −1 2 | 1.5375 | 60.13 | 2 | 74.7 | 0.2 | 30.5 | 2.0 |
| 1 6 −3 | 1.5341 | 60.28 | 2 | 47.8 | 0.1 | 23.2 | 1.2 |
| 2 0 2 | 1.5310 | 60.41 | 2 | 163.7 | 1.2 | 44.6 | 4.3 |
| 2 −2 2 | 1.5157 | 61.09 | 2 | 95.1 | 0.4 | 25.2 | 1.3 |
| 2 1 2 | 1.4973 | 61.92 | 2 | 32.9 | 0.0 | 45.4 | 4.3 |
| 2 −3 0 | 1.4954 | 62.01 | 2 | 18.8 | 0.0 | 30.2 | 1.9 |
| 2 2 0 | 1.4933 | 62.11 | 2 | 66.0 | 0.2 | 24.2 | 1.2 |
| −1 5 5 | 1.4924 | 62.15 | 2 | 47.9 | 0.1 | 30.1 | 1.9 |
| −1 3 7 | 1.4882 | 62.34 | 2 | 227.4 | 2.1 | 94.1 | 18.2 |
| 1 −7 1 | 1.4836 | 62.56 | 2 | 242.9 | 2.3 | 89.1 | 16.2 |
| 2 −3 2 | 1.4690 | 63.25 | 2 | 21.6 | 0.0 | 36.8 | 2.7 |
| 1 −7 3 | 1.4486 | 64.25 | 2 | 199.6 | 1.5 | 56.4 | 6.3 |
| −2 1 4 | 1.4367 | 64.84 | 2 | 69.5 | 0.2 | 23.1 | 1.0 |
| 2 1 −4 | 1.4323 | 65.07 | 2 | 16.6 | 0.0 | 30.2 | 1.8 |
| 2 −1 4 | 1.4298 | 65.20 | 2 | 50.9 | 0.1 | 35.7 | 2.4 |
| 1 3 7 | 1.4260 | 65.39 | 2 | 185.9 | 1.2 | 85.3 | 14.0 |
| 1 −5 7 | 1.4250 | 65.44 | 2 | 139.1 | 0.7 | 86.9 | 14.5 |
| 2 −4 0 | 1.4221 | 65.59 | 2 | 171.2 | 1.1 | 73.2 | 10.2 |
| 2 3 0 | 1.4197 | 65.72 | 2 | 79.3 | 0.2 | 54.3 | 5.6 |
| 1 5 5 | 1.4127 | 66.09 | 2 | 128.3 | 0.6 | 67.6 | 8.6 |
| 0 8 −2 | 1.4120 | 66.12 | 2 | 229.2 | 1.9 | 127.6 | 30.7 |
| 2 3 −2 | 1.4096 | 66.25 | 2 | 65.0 | 0.1 | 42.9 | 3.5 |
| −2 4 1 | 1.4082 | 66.32 | 2 | 22.0 | 0.0 | 24.8 | 1.2 |
| 0 8 0 | 1.4050 | 66.50 | 2 | 180.7 | 1.1 | 7.4 | 0.1 |
| 2 −4 2 | 1.4040 | 66.55 | 2 | 161.5 | 0.9 | 54.4 | 5.5 |
| 1 7 −1 | 1.4014 | 66.69 | 2 | 177.7 | 1.1 | 65.0 | 7.9 |
| 1 5 −7 | 1.3902 | 67.30 | 2 | 197.8 | 1.3 | 115.6 | 24.6 |
| 1 7 −3 | 1.3777 | 67.99 | 2 | 143.4 | 0.7 | 34.1 | 2.1 |
| −1 7 3 | 1.3611 | 68.93 | 2 | 186.5 | 1.1 | 13.6 | 0.3 |
| 0 6 −8 | 1.3466 | 69.78 | 2 | 12.4 | 0.0 | 25.0 | 1.1 |

### Ordering F2-2

DFT's static cell, in P1, has a = 3.117, b = 11.159 and c = 13.646 Å, with α = 97.5°, β = 90.6° and γ = 94.0°. The thermal strain comes from the learned potential's phonons in twelve strained cells. To first order it is the elastic compliance times Σ E·γ/V, where E is a mode's energy with its zero-point part, γ its Grüneisen tensor and V the volume. At 300 K that gives 1.28%, 1.56% and 0.32% along a, b and c. The cell then has a = 3.157, b = 11.337 and c = 13.690 Å, with α = 97.2°, β = 90.9° and γ = 94.6°, which is 3.2% larger in volume. The fractional coordinates are left as DFT's.

#### Thermal motion

An atom of mass m has U = Σ E·e·e*/(m·ω²), averaged over the mesh's wave vectors and summed over the branches, where E is a mode's energy with its zero-point part and e the atom's part of its eigenvector. These come from the learned potential's harmonic phonons, on a mesh of 18×4×4. A finite mesh misses a little of the longest waves' motion. At 300 K the distinct sites have the following, in Å², with B = 8π²U for the mean.

| Element and Wyckoff letter | x | y | z | Least U | Middle | Greatest | Mean U | B |
| --- | --- | --- | --- | --- | --- | --- | --- | --- |
| H a | 0.6689 | 0.7331 | 0.5713 | 0.0221 | 0.0301 | 0.0423 | 0.0315 | 2.49 |
| H a | 0.7478 | 0.7191 | 0.8886 | 0.0218 | 0.0299 | 0.0411 | 0.0309 | 2.44 |
| H a | 0.2486 | 0.7334 | 0.0715 | 0.0218 | 0.0298 | 0.0409 | 0.0308 | 2.43 |
| H a | 0.2645 | 0.7174 | 0.3888 | 0.0223 | 0.0300 | 0.0423 | 0.0315 | 2.49 |
| H a | 0.7906 | 0.8570 | 0.3960 | 0.0263 | 0.0325 | 0.0546 | 0.0378 | 2.98 |
| H a | 0.6781 | 0.5874 | 0.0605 | 0.0260 | 0.0335 | 0.0512 | 0.0369 | 2.91 |
| H a | 0.3789 | 0.5657 | 0.5625 | 0.0260 | 0.0344 | 0.0493 | 0.0366 | 2.89 |
| H a | 0.3102 | 0.8632 | 0.9009 | 0.0257 | 0.0337 | 0.0530 | 0.0375 | 2.96 |
| H a | 0.1981 | 0.2312 | 0.5722 | 0.0219 | 0.0295 | 0.0404 | 0.0306 | 2.42 |
| H a | 0.2335 | 0.2175 | 0.8896 | 0.0219 | 0.0299 | 0.0411 | 0.0310 | 2.45 |
| H a | 0.7424 | 0.2345 | 0.0707 | 0.0218 | 0.0301 | 0.0412 | 0.0311 | 2.45 |
| H a | 0.6969 | 0.2136 | 0.3880 | 0.0221 | 0.0303 | 0.0419 | 0.0315 | 2.48 |
| H a | 0.1210 | 0.3707 | 0.3979 | 0.0254 | 0.0337 | 0.0528 | 0.0373 | 2.94 |
| H a | 0.1383 | 0.0853 | 0.0650 | 0.0267 | 0.0325 | 0.0502 | 0.0365 | 2.88 |
| H a | 0.8121 | 0.0719 | 0.5646 | 0.0269 | 0.0330 | 0.0487 | 0.0362 | 2.86 |
| H a | 0.8350 | 0.3684 | 0.8981 | 0.0261 | 0.0334 | 0.0511 | 0.0369 | 2.91 |
| Li a | 0.7973 | 0.5619 | 0.4237 | 0.0141 | 0.0191 | 0.0197 | 0.0176 | 1.39 |
| Li a | 0.1681 | 0.8887 | 0.5380 | 0.0143 | 0.0189 | 0.0200 | 0.0177 | 1.40 |
| Li a | 0.2620 | 0.5620 | 0.9221 | 0.0142 | 0.0180 | 0.0202 | 0.0175 | 1.38 |
| Li a | 0.7322 | 0.8903 | 0.0380 | 0.0141 | 0.0178 | 0.0203 | 0.0174 | 1.37 |
| Li a | 0.1650 | 0.0568 | 0.4218 | 0.0140 | 0.0192 | 0.0197 | 0.0176 | 1.39 |
| Li a | 0.7264 | 0.3862 | 0.5367 | 0.0141 | 0.0185 | 0.0201 | 0.0176 | 1.39 |
| Li a | 0.7249 | 0.0592 | 0.9231 | 0.0139 | 0.0180 | 0.0201 | 0.0173 | 1.37 |
| Li a | 0.2500 | 0.3926 | 0.0375 | 0.0141 | 0.0180 | 0.0202 | 0.0175 | 1.38 |
| O a | 0.3147 | 0.6316 | 0.3781 | 0.0140 | 0.0167 | 0.0191 | 0.0166 | 1.31 |
| O a | 0.2124 | 0.8201 | 0.0823 | 0.0141 | 0.0160 | 0.0192 | 0.0164 | 1.30 |
| O a | 0.6138 | 0.8833 | 0.8923 | 0.0122 | 0.0167 | 0.0244 | 0.0178 | 1.40 |
| O a | 0.7843 | 0.6325 | 0.8780 | 0.0137 | 0.0167 | 0.0188 | 0.0164 | 1.30 |
| O a | 0.6515 | 0.8205 | 0.5827 | 0.0138 | 0.0176 | 0.0182 | 0.0165 | 1.31 |
| O a | 0.6878 | 0.5620 | 0.5685 | 0.0123 | 0.0168 | 0.0247 | 0.0179 | 1.42 |
| O a | 0.0945 | 0.8798 | 0.3908 | 0.0122 | 0.0171 | 0.0243 | 0.0179 | 1.41 |
| O a | 0.3733 | 0.5683 | 0.0684 | 0.0123 | 0.0166 | 0.0241 | 0.0177 | 1.40 |
| O a | 0.6766 | 0.1254 | 0.3768 | 0.0138 | 0.0174 | 0.0186 | 0.0166 | 1.31 |
| O a | 0.7289 | 0.3221 | 0.0816 | 0.0138 | 0.0166 | 0.0188 | 0.0164 | 1.29 |
| O a | 0.1413 | 0.3863 | 0.8914 | 0.0124 | 0.0167 | 0.0242 | 0.0178 | 1.40 |
| O a | 0.2463 | 0.1298 | 0.8789 | 0.0136 | 0.0169 | 0.0188 | 0.0164 | 1.30 |
| O a | 0.2146 | 0.3195 | 0.5823 | 0.0141 | 0.0173 | 0.0182 | 0.0165 | 1.30 |
| O a | 0.1190 | 0.0635 | 0.5695 | 0.0124 | 0.0167 | 0.0244 | 0.0178 | 1.41 |
| O a | 0.8197 | 0.3853 | 0.3913 | 0.0123 | 0.0169 | 0.0248 | 0.0180 | 1.42 |
| O a | 0.8316 | 0.0660 | 0.0693 | 0.0120 | 0.0167 | 0.0240 | 0.0176 | 1.39 |
| Ag a | 0.3378 | 0.5946 | 0.2244 | 0.0121 | 0.0165 | 0.0217 | 0.0168 | 1.32 |
| Ag a | 0.7618 | 0.5928 | 0.7243 | 0.0121 | 0.0165 | 0.0217 | 0.0167 | 1.32 |
| Ag a | 0.1584 | 0.8554 | 0.2355 | 0.0121 | 0.0163 | 0.0221 | 0.0168 | 1.33 |
| Ag a | 0.6387 | 0.8573 | 0.7363 | 0.0120 | 0.0165 | 0.0216 | 0.0167 | 1.32 |
| Ag a | 0.7446 | 0.0897 | 0.2240 | 0.0120 | 0.0166 | 0.0217 | 0.0168 | 1.33 |
| Ag a | 0.2016 | 0.0907 | 0.7254 | 0.0122 | 0.0165 | 0.0218 | 0.0168 | 1.33 |
| Ag a | 0.7568 | 0.3600 | 0.2353 | 0.0121 | 0.0166 | 0.0215 | 0.0167 | 1.32 |
| Ag a | 0.1905 | 0.3593 | 0.7357 | 0.0122 | 0.0164 | 0.0216 | 0.0168 | 1.32 |

| T (K) | Mean U of H | Mean U of Li | Mean U of O | Mean U of Ag |
| --- | --- | --- | --- | --- |
| 0 | 0.0196 | 0.0069 | 0.0046 | 0.0022 |
| 100 | 0.0225 | 0.0091 | 0.0074 | 0.0059 |
| 200 | 0.0278 | 0.0130 | 0.0120 | 0.0113 |
| 300 | 0.0340 | 0.0175 | 0.0171 | 0.0168 |
| 400 | 0.0410 | 0.0224 | 0.0224 | 0.0223 |
| 600 | 0.0559 | 0.0324 | 0.0331 | 0.0333 |
| 900 | 0.0797 | 0.0478 | 0.0493 | 0.0500 |

#### The strongest X-ray line, worked through

For 0 0 2, d = 6.7889 Å, so 2θ = 13.03° and sin θ/λ = 0.0736 per Å. Each element's sum is over its atoms in the calculated cell of 48, and holds their phases and thermal factors.

| Element | f (electrons) | Sum, real part | Imaginary part |
| --- | --- | --- | --- |
| H | 0.92 | 7.043 | −1.768 |
| Li | 2.46 | 5.780 | −1.475 |
| O | 7.57 | 5.579 | −1.422 |
| Ag | 45.23 | −7.691 | 1.964 |

Adding f times each sum gives |F| = 294.1 electrons. The line's strength is |F|² times the number of equivalent reflections, 2, times the Lorentz and polarisation factor (1 + cos²2θ)/(sin²θ·cos θ) = 152.4. Neutrons have the same form without the factor 1 + cos²2θ.

#### Lines

From 2θ = 3.1° to 70°, 108 distinct reflections reach 1% of the strongest for X-rays or for neutrons. Reflections that overlap are listed apart.

| h k l | d (Å) | 2θ (°) | Equivalents | X-ray F (electrons) | X-ray strength (strongest = 100) | Neutron F (fm) | Neutron strength (strongest = 100) |
| --- | --- | --- | --- | --- | --- | --- | --- |
| 0 0 2 | 6.7889 | 13.03 | 2 | 294.1 | 100.0 | 52.1 | 100.0 |
| 0 2 0 | 5.6049 | 15.80 | 2 | 42.1 | 1.4 | 22.7 | 13.0 |
| 0 2 −2 | 4.6199 | 19.20 | 2 | 11.2 | 0.1 | 10.7 | 2.0 |
| 0 2 2 | 4.0755 | 21.79 | 2 | 39.9 | 0.6 | 14.9 | 3.0 |
| 0 0 4 | 3.3944 | 26.23 | 2 | 242.1 | 16.0 | 10.7 | 1.1 |
| 0 2 −4 | 3.0821 | 28.95 | 2 | 4.9 | 0.0 | 14.9 | 1.7 |
| 1 −1 1 | 3.0246 | 29.51 | 2 | 189.6 | 7.6 | 52.0 | 20.4 |
| −1 1 1 | 3.0117 | 29.64 | 2 | 141.9 | 4.2 | 27.6 | 5.7 |
| 1 1 −1 | 2.9330 | 30.45 | 2 | 297.1 | 17.5 | 80.0 | 45.3 |
| 1 1 1 | 2.8631 | 31.21 | 2 | 256.9 | 12.4 | 56.3 | 21.4 |
| 1 −2 1 | 2.8077 | 31.85 | 2 | 77.7 | 1.1 | 21.1 | 2.9 |
| 0 4 0 | 2.8024 | 31.91 | 2 | 366.4 | 24.1 | 102.5 | 68.2 |
| −1 2 1 | 2.7616 | 32.39 | 2 | 61.8 | 0.7 | 15.3 | 1.5 |
| 0 2 4 | 2.7527 | 32.50 | 2 | 76.5 | 1.0 | 4.5 | 0.1 |
| 0 4 −2 | 2.7149 | 32.97 | 2 | 324.0 | 17.6 | 81.4 | 40.5 |
| 1 2 −1 | 2.6434 | 33.88 | 2 | 90.9 | 1.3 | 26.7 | 4.1 |
| 1 −1 3 | 2.5668 | 34.93 | 2 | 112.3 | 1.9 | 9.4 | 0.5 |
| 1 2 1 | 2.5633 | 34.98 | 2 | 75.3 | 0.8 | 19.3 | 2.0 |
| 1 1 −3 | 2.5491 | 35.18 | 2 | 177.1 | 4.6 | 18.5 | 1.8 |
| −1 1 3 | 2.5435 | 35.26 | 2 | 84.0 | 1.0 | 16.0 | 1.4 |
| 1 −3 0 | 2.5103 | 35.74 | 2 | 61.1 | 0.5 | 15.9 | 1.3 |
| 1 −3 1 | 2.4976 | 35.93 | 2 | 309.7 | 13.3 | 118.6 | 73.3 |
| 0 4 2 | 2.4816 | 36.17 | 2 | 200.5 | 5.5 | 23.6 | 2.9 |
| −1 3 1 | 2.4404 | 36.80 | 2 | 239.6 | 7.6 | 73.5 | 27.0 |
| 1 1 3 | 2.4174 | 37.16 | 2 | 159.6 | 3.3 | 25.8 | 3.3 |
| 1 3 −1 | 2.3193 | 38.80 | 2 | 190.4 | 4.2 | 86.2 | 33.7 |
| 1 3 0 | 2.3144 | 38.88 | 2 | 44.2 | 0.2 | 15.0 | 1.0 |
| 0 4 −4 | 2.3099 | 38.96 | 2 | 211.6 | 5.2 | 48.2 | 10.5 |
| 0 0 6 | 2.2630 | 39.80 | 2 | 359.2 | 14.3 | 61.0 | 16.1 |
| 1 −3 3 | 2.2583 | 39.89 | 2 | 216.8 | 5.2 | 53.6 | 12.4 |
| 1 3 1 | 2.2455 | 40.12 | 2 | 163.1 | 2.9 | 62.3 | 16.6 |
| 1 3 −3 | 2.1473 | 42.04 | 2 | 141.1 | 2.0 | 55.8 | 12.2 |
| −1 3 3 | 2.1373 | 42.25 | 2 | 206.9 | 4.2 | 77.1 | 23.1 |
| 1 1 −5 | 2.0631 | 43.85 | 2 | 224.6 | 4.5 | 35.5 | 4.6 |
| 1 −1 5 | 2.0514 | 44.11 | 2 | 151.3 | 2.0 | 18.2 | 1.2 |
| 0 4 4 | 2.0378 | 44.42 | 2 | 240.1 | 5.0 | 29.7 | 3.1 |
| −1 1 5 | 2.0315 | 44.56 | 2 | 78.4 | 0.5 | 37.3 | 4.9 |
| 0 2 6 | 2.0116 | 45.03 | 2 | 93.5 | 0.7 | 61.5 | 13.2 |
| 1 3 3 | 1.9837 | 45.70 | 2 | 152.6 | 1.9 | 71.9 | 17.5 |
| 1 1 5 | 1.9475 | 46.60 | 2 | 177.9 | 2.5 | 59.4 | 11.6 |
| 1 −5 1 | 1.9071 | 47.65 | 2 | 118.9 | 1.0 | 61.0 | 11.7 |
| 1 −3 5 | 1.9060 | 47.68 | 2 | 166.3 | 2.0 | 43.2 | 5.9 |
| 0 4 −6 | 1.8813 | 48.34 | 2 | 269.4 | 5.2 | 79.5 | 19.5 |
| 0 6 0 | 1.8683 | 48.70 | 2 | 91.7 | 0.6 | 37.1 | 4.2 |
| 0 6 −2 | 1.8629 | 48.85 | 2 | 45.3 | 0.1 | 58.5 | 10.4 |
| 1 3 −5 | 1.8530 | 49.13 | 2 | 90.9 | 0.6 | 41.7 | 5.2 |
| 1 2 5 | 1.8241 | 49.96 | 2 | 67.2 | 0.3 | 21.1 | 1.3 |
| −1 3 5 | 1.7865 | 51.08 | 2 | 257.2 | 4.2 | 108.4 | 33.0 |
| 1 5 −1 | 1.7699 | 51.60 | 2 | 212.6 | 2.8 | 104.2 | 30.0 |
| 1 5 1 | 1.7192 | 53.24 | 2 | 128.4 | 0.9 | 20.8 | 1.1 |
| 1 5 −3 | 1.7061 | 53.68 | 2 | 141.8 | 1.1 | 14.6 | 0.6 |
| −1 5 3 | 1.6978 | 53.96 | 2 | 29.6 | 0.0 | 39.5 | 4.0 |
| 0 0 8 | 1.6972 | 53.98 | 2 | 223.6 | 2.8 | 77.4 | 15.4 |
| 1 3 5 | 1.6823 | 54.50 | 2 | 184.3 | 1.8 | 87.6 | 19.4 |
| 1 1 −7 | 1.6681 | 55.00 | 2 | 264.3 | 3.7 | 92.3 | 21.2 |
| 0 4 6 | 1.6605 | 55.28 | 2 | 276.1 | 4.0 | 101.8 | 25.6 |
| 1 −1 7 | 1.6510 | 55.62 | 2 | 198.4 | 2.0 | 69.4 | 11.8 |
| 1 −2 7 | 1.6343 | 56.24 | 2 | 60.6 | 0.2 | 20.8 | 1.0 |
| 1 2 −7 | 1.6303 | 56.39 | 2 | 69.6 | 0.2 | 25.7 | 1.6 |
| 1 −3 7 | 1.5854 | 58.14 | 2 | 213.9 | 2.2 | 89.6 | 18.3 |
| 1 1 7 | 1.5820 | 58.28 | 2 | 168.1 | 1.3 | 45.7 | 4.8 |
| 1 5 3 | 1.5795 | 58.38 | 2 | 102.4 | 0.5 | 43.4 | 4.3 |
| 2 −1 0 | 1.5755 | 58.54 | 2 | 105.8 | 0.5 | 38.2 | 3.3 |
| 2 0 0 | 1.5728 | 58.65 | 2 | 197.1 | 1.8 | 35.0 | 2.8 |
| 2 0 −1 | 1.5669 | 58.89 | 2 | 68.1 | 0.2 | 30.5 | 2.1 |
| 1 3 −7 | 1.5636 | 59.03 | 2 | 109.6 | 0.5 | 50.8 | 5.8 |
| 2 −1 1 | 1.5636 | 59.03 | 2 | 48.9 | 0.1 | 28.2 | 1.8 |
| 1 6 −1 | 1.5622 | 59.09 | 2 | 78.6 | 0.3 | 33.6 | 2.5 |
| 2 0 1 | 1.5578 | 59.27 | 2 | 61.9 | 0.2 | 33.5 | 2.5 |
| 0 6 4 | 1.5554 | 59.37 | 2 | 97.3 | 0.4 | 63.5 | 8.9 |
| 2 −2 0 | 1.5478 | 59.69 | 2 | 109.2 | 0.5 | 47.7 | 5.0 |
| 0 4 −8 | 1.5411 | 59.98 | 2 | 260.3 | 3.0 | 102.9 | 23.1 |
| 2 0 −2 | 1.5409 | 59.99 | 2 | 134.1 | 0.8 | 31.0 | 2.1 |
| 0 6 −6 | 1.5400 | 60.03 | 2 | 29.9 | 0.0 | 39.1 | 3.3 |
| −2 2 1 | 1.5361 | 60.19 | 2 | 47.1 | 0.1 | 50.5 | 5.5 |
| 2 0 2 | 1.5236 | 60.74 | 2 | 142.1 | 0.9 | 43.0 | 4.0 |
| 2 1 1 | 1.5231 | 60.76 | 2 | 21.5 | 0.0 | 23.3 | 1.2 |
| 2 −2 2 | 1.5123 | 61.24 | 2 | 101.3 | 0.4 | 34.6 | 2.5 |
| 1 2 7 | 1.5079 | 61.44 | 2 | 60.3 | 0.2 | 21.9 | 1.0 |
| 2 0 −3 | 1.4976 | 61.91 | 2 | 35.5 | 0.1 | 25.4 | 1.3 |
| −1 5 5 | 1.4940 | 62.07 | 2 | 40.8 | 0.1 | 26.1 | 1.4 |
| −1 3 7 | 1.4889 | 62.31 | 2 | 222.5 | 2.0 | 92.9 | 17.8 |
| 1 −7 1 | 1.4853 | 62.48 | 2 | 239.5 | 2.3 | 87.8 | 15.8 |
| 2 2 −1 | 1.4834 | 62.57 | 2 | 30.5 | 0.0 | 34.4 | 2.4 |
| 2 2 0 | 1.4829 | 62.59 | 2 | 76.1 | 0.2 | 31.4 | 2.0 |
| −2 3 1 | 1.4810 | 62.68 | 2 | 9.2 | 0.0 | 23.8 | 1.2 |
| 2 0 3 | 1.4739 | 63.02 | 2 | 37.6 | 0.1 | 30.4 | 1.9 |
| 2 2 1 | 1.4650 | 63.44 | 2 | 8.2 | 0.0 | 36.6 | 2.7 |
| 1 −7 3 | 1.4499 | 64.19 | 2 | 198.8 | 1.5 | 57.9 | 6.6 |
| 1 −5 7 | 1.4250 | 65.44 | 2 | 133.9 | 0.6 | 85.3 | 13.9 |
| 2 −4 0 | 1.4224 | 65.58 | 2 | 151.5 | 0.8 | 63.8 | 7.8 |
| 2 −4 1 | 1.4208 | 65.66 | 2 | 59.9 | 0.1 | 49.6 | 4.7 |
| 1 3 7 | 1.4200 | 65.70 | 2 | 175.9 | 1.1 | 79.7 | 12.1 |
| 2 3 0 | 1.4087 | 66.30 | 2 | 91.5 | 0.3 | 39.1 | 2.9 |
| 0 8 −2 | 1.4082 | 66.33 | 2 | 229.8 | 1.9 | 125.9 | 29.8 |
| 1 5 5 | 1.4048 | 66.50 | 2 | 132.0 | 0.6 | 71.7 | 9.6 |
| 2 −4 2 | 1.4039 | 66.56 | 2 | 141.7 | 0.7 | 48.0 | 4.3 |
| 0 8 0 | 1.4012 | 66.70 | 2 | 179.9 | 1.1 | 7.0 | 0.1 |
| 2 3 −2 | 1.3992 | 66.80 | 2 | 81.9 | 0.2 | 27.8 | 1.4 |
| 1 7 −1 | 1.3918 | 67.21 | 2 | 163.4 | 0.9 | 59.6 | 6.6 |
| 1 5 −7 | 1.3837 | 67.66 | 2 | 196.5 | 1.3 | 116.1 | 24.7 |
| 2 0 −5 | 1.3764 | 68.06 | 2 | 49.8 | 0.1 | 26.5 | 1.3 |
| 2 −4 3 | 1.3733 | 68.24 | 2 | 40.3 | 0.1 | 27.9 | 1.4 |
| 1 7 −3 | 1.3686 | 68.50 | 2 | 134.2 | 0.6 | 34.0 | 2.1 |
| −2 1 5 | 1.3674 | 68.57 | 2 | 43.5 | 0.1 | 30.9 | 1.7 |
| −1 7 3 | 1.3626 | 68.85 | 2 | 184.2 | 1.1 | 15.1 | 0.4 |
| 2 −2 5 | 1.3504 | 69.56 | 2 | 30.2 | 0.0 | 40.7 | 2.9 |
| 2 0 5 | 1.3461 | 69.81 | 2 | 59.5 | 0.1 | 28.8 | 1.5 |

### Limits

As a test, six supercells were drawn from the harmonic phonons' own distribution of displacements, with zero-point motion. This is the rms force that the harmonic constants miss in them, as a share of the whole, at the first of 100, 300 and 600 K where it passes 40%. A large share need not shift an element's mean frequency much.

| T (K) | All atoms of ordering F2-1 | H | Li | O | Ag |
| --- | --- | --- | --- | --- | --- |
| 100 | 48% | 48% | 27% | 48% | 20% |

| T (K) | All atoms of ordering F2-2 | H | Li | O | Ag |
| --- | --- | --- | --- | --- | --- |
| 100 | 49% | 49% | 28% | 49% | 20% |

Texture, absorption, anomalous scattering and diffuse scattering are left out. Each ordering is periodic, so lines that come only from its order would be weaker, broader or absent in a disordered sample. With the force constants interpolated between the supercell's own wave vectors, ordering F2-2 has imaginary modes down to 0.07i THz, which are left out of any sum that meets them. They may be artefacts of that interpolation. In ordering F2-1 48% of the rms force at 100 K isn't harmonic, so its values at that temperature and above are rough. In ordering F2-2 49% of the rms force at 100 K isn't harmonic, so its values at that temperature and above are rough. No separate long-range electric term is added to the phonons, so the splitting of longitudinal from transverse optical modes is missing at Γ and rough near it. Ordinary hydrogen gives neutrons a large incoherent background, and the deuteride's strengths would differ.

## Local structure and the atoms' vibrations of polymorph F2

The phonons here are calculated in the learned interatomic potential that was used for the structure search.

Total scattering and X-ray absorption fine structure see distances between atoms, blurred by vibration. Neighbours tend to move together, so the blur is less than their separate motions would give. For two atoms joined by the unit vector d, the mean square relative displacement is σ² = d·U₁·d + d·U₂·d − 2⟨(d·u₁)(d·u₂)⟩, where U is an atom's own mean square displacement and the last term is summed over all the phonons with their phases.

Polymorph F2 is an ensemble of orderings. This covers ordering F2-1 (P1, 48 atoms) and ordering F2-2 (P1, 48 atoms), which stand for 73% and 27% of its weight at 300 K, each for itself and for any uncalculated orderings that are assigned to it.

### Ordering F2-1

The phonons are the learned potential's, from a supercell of 576 atoms and a mesh of 18×4×4 wave vectors. Distances are those of its static structure, with no thermal expansion.

#### Near contacts

Each row is a set of contacts that symmetry makes equal, in the first shell of its two elements. Two elements are listed if their shortest distance is within 1.25 times the larger of their nearest-neighbour distances. A shell ends at the widest gap in their distances that begins within 1.35 times the shortest. σ² is in Å². The last column is the share of the two atoms' separate motion at 300 K that their moving together removes.

| Pair | Length (Å) | In the primitive cell | σ² at 20 K | σ² at 100 K | σ² at 200 K | σ² at 300 K | σ² at 450 K | σ² at 600 K | Correlation |
| --- | --- | --- | --- | --- | --- | --- | --- | --- | --- |
| Li–H | 2.219 | 1 | 0.0224 | 0.0229 | 0.0248 | 0.0276 | 0.0331 | 0.0397 | 45% |
| Li–H | 2.231 | 1 | 0.0225 | 0.0231 | 0.0250 | 0.0280 | 0.0338 | 0.0405 | 47% |
| Li–H | 2.252 | 1 | 0.0232 | 0.0240 | 0.0266 | 0.0303 | 0.0372 | 0.0451 | 47% |
| Li–H | 2.256 | 1 | 0.0228 | 0.0234 | 0.0256 | 0.0289 | 0.0351 | 0.0424 | 46% |
| Li–H | 2.270 | 1 | 0.0229 | 0.0237 | 0.0260 | 0.0295 | 0.0360 | 0.0436 | 46% |
| Li–H | 2.272 | 1 | 0.0230 | 0.0237 | 0.0261 | 0.0295 | 0.0361 | 0.0437 | 46% |
| Li–H | 2.274 | 1 | 0.0228 | 0.0235 | 0.0258 | 0.0291 | 0.0355 | 0.0429 | 46% |
| Li–H | 2.282 | 1 | 0.0228 | 0.0235 | 0.0257 | 0.0290 | 0.0354 | 0.0428 | 45% |
| Li–H | 2.370 | 1 | 0.0200 | 0.0203 | 0.0213 | 0.0234 | 0.0277 | 0.0329 | 53% |
| Li–H | 2.374 | 1 | 0.0196 | 0.0199 | 0.0210 | 0.0230 | 0.0273 | 0.0324 | 54% |
| Li–H | 2.376 | 1 | 0.0195 | 0.0197 | 0.0208 | 0.0227 | 0.0268 | 0.0318 | 53% |
| Li–H | 2.384 | 1 | 0.0237 | 0.0240 | 0.0254 | 0.0284 | 0.0345 | 0.0417 | 48% |
| Li–H | 2.387 | 1 | 0.0237 | 0.0239 | 0.0254 | 0.0282 | 0.0343 | 0.0415 | 49% |
| Li–H | 2.390 | 1 | 0.0240 | 0.0243 | 0.0258 | 0.0288 | 0.0351 | 0.0426 | 47% |
| Li–H | 2.391 | 1 | 0.0236 | 0.0238 | 0.0252 | 0.0281 | 0.0342 | 0.0413 | 49% |
| Li–H | 2.394 | 1 | 0.0238 | 0.0241 | 0.0256 | 0.0287 | 0.0350 | 0.0424 | 47% |
| Li–H | 2.395 | 1 | 0.0195 | 0.0198 | 0.0208 | 0.0227 | 0.0269 | 0.0320 | 53% |
| Li–H | 2.397 | 1 | 0.0237 | 0.0239 | 0.0254 | 0.0283 | 0.0345 | 0.0417 | 49% |
| Li–H | 2.407 | 1 | 0.0196 | 0.0200 | 0.0214 | 0.0237 | 0.0285 | 0.0341 | 54% |
| Li–H | 2.409 | 1 | 0.0194 | 0.0197 | 0.0209 | 0.0229 | 0.0273 | 0.0325 | 54% |
| Li–H | 2.409 | 1 | 0.0239 | 0.0241 | 0.0257 | 0.0287 | 0.0351 | 0.0426 | 49% |
| Li–H | 2.420 | 1 | 0.0242 | 0.0246 | 0.0263 | 0.0296 | 0.0365 | 0.0444 | 48% |
| Li–H | 2.424 | 1 | 0.0193 | 0.0198 | 0.0212 | 0.0236 | 0.0285 | 0.0341 | 54% |
| Li–H | 2.429 | 1 | 0.0193 | 0.0196 | 0.0207 | 0.0227 | 0.0271 | 0.0322 | 51% |
| Li–H | 2.430 | 1 | 0.0194 | 0.0198 | 0.0212 | 0.0236 | 0.0284 | 0.0341 | 54% |
| Li–H | 2.435 | 1 | 0.0193 | 0.0196 | 0.0206 | 0.0227 | 0.0270 | 0.0321 | 52% |
| Li–H | 2.446 | 1 | 0.0190 | 0.0194 | 0.0207 | 0.0230 | 0.0276 | 0.0331 | 53% |
| Li–H | 2.446 | 1 | 0.0192 | 0.0195 | 0.0205 | 0.0226 | 0.0269 | 0.0321 | 52% |
| Li–H | 2.460 | 1 | 0.0190 | 0.0195 | 0.0211 | 0.0236 | 0.0286 | 0.0344 | 54% |
| Li–H | 2.476 | 1 | 0.0187 | 0.0192 | 0.0208 | 0.0234 | 0.0284 | 0.0342 | 54% |
| Li–H | 2.482 | 1 | 0.0186 | 0.0189 | 0.0202 | 0.0224 | 0.0269 | 0.0322 | 53% |
| Li–H | 2.487 | 1 | 0.0191 | 0.0196 | 0.0212 | 0.0239 | 0.0291 | 0.0351 | 53% |
| H–O | 0.967 | 1 | 0.0048 | 0.0048 | 0.0048 | 0.0048 | 0.0048 | 0.0048 | 91% |
| H–O | 0.967 | 1 | 0.0048 | 0.0048 | 0.0048 | 0.0048 | 0.0048 | 0.0048 | 91% |
| H–O | 0.967 | 1 | 0.0048 | 0.0048 | 0.0048 | 0.0048 | 0.0048 | 0.0048 | 91% |
| H–O | 0.967 | 1 | 0.0048 | 0.0048 | 0.0048 | 0.0048 | 0.0048 | 0.0048 | 91% |
| H–O | 0.967 | 1 | 0.0048 | 0.0048 | 0.0048 | 0.0048 | 0.0048 | 0.0048 | 91% |
| H–O | 0.968 | 1 | 0.0048 | 0.0048 | 0.0048 | 0.0048 | 0.0048 | 0.0048 | 91% |
| H–O | 0.968 | 1 | 0.0048 | 0.0048 | 0.0048 | 0.0048 | 0.0048 | 0.0048 | 91% |
| H–O | 0.968 | 1 | 0.0048 | 0.0048 | 0.0048 | 0.0048 | 0.0048 | 0.0048 | 91% |
| H–O | 0.969 | 1 | 0.0049 | 0.0049 | 0.0049 | 0.0049 | 0.0049 | 0.0049 | 88% |
| H–O | 0.969 | 1 | 0.0049 | 0.0049 | 0.0049 | 0.0049 | 0.0049 | 0.0049 | 88% |
| H–O | 0.969 | 1 | 0.0049 | 0.0049 | 0.0049 | 0.0049 | 0.0049 | 0.0049 | 88% |
| H–O | 0.969 | 1 | 0.0049 | 0.0049 | 0.0049 | 0.0049 | 0.0049 | 0.0049 | 88% |
| H–O | 0.970 | 1 | 0.0049 | 0.0049 | 0.0049 | 0.0049 | 0.0049 | 0.0049 | 88% |
| H–O | 0.970 | 1 | 0.0049 | 0.0049 | 0.0049 | 0.0049 | 0.0049 | 0.0049 | 88% |
| H–O | 0.970 | 1 | 0.0049 | 0.0049 | 0.0049 | 0.0049 | 0.0049 | 0.0049 | 88% |
| H–O | 0.970 | 1 | 0.0049 | 0.0049 | 0.0049 | 0.0049 | 0.0049 | 0.0049 | 88% |
| Ag–H | 2.451 | 1 | 0.0156 | 0.0157 | 0.0161 | 0.0169 | 0.0190 | 0.0218 | 59% |
| Ag–H | 2.457 | 1 | 0.0154 | 0.0155 | 0.0160 | 0.0168 | 0.0189 | 0.0217 | 61% |
| Ag–H | 2.464 | 1 | 0.0154 | 0.0155 | 0.0159 | 0.0168 | 0.0189 | 0.0217 | 60% |
| Ag–H | 2.470 | 1 | 0.0155 | 0.0156 | 0.0160 | 0.0169 | 0.0190 | 0.0218 | 61% |
| Ag–H | 2.471 | 1 | 0.0141 | 0.0143 | 0.0146 | 0.0153 | 0.0171 | 0.0194 | 61% |
| Ag–H | 2.471 | 1 | 0.0154 | 0.0155 | 0.0160 | 0.0168 | 0.0189 | 0.0218 | 59% |
| Ag–H | 2.472 | 1 | 0.0142 | 0.0143 | 0.0147 | 0.0154 | 0.0171 | 0.0194 | 61% |
| Ag–H | 2.472 | 1 | 0.0142 | 0.0143 | 0.0147 | 0.0154 | 0.0171 | 0.0194 | 61% |
| Ag–H | 2.472 | 1 | 0.0142 | 0.0143 | 0.0146 | 0.0153 | 0.0171 | 0.0194 | 61% |
| Ag–H | 2.473 | 1 | 0.0141 | 0.0142 | 0.0146 | 0.0153 | 0.0170 | 0.0193 | 61% |
| Ag–H | 2.473 | 1 | 0.0142 | 0.0143 | 0.0146 | 0.0153 | 0.0171 | 0.0194 | 61% |
| Ag–H | 2.474 | 1 | 0.0154 | 0.0155 | 0.0159 | 0.0168 | 0.0189 | 0.0217 | 60% |
| Ag–H | 2.474 | 1 | 0.0142 | 0.0143 | 0.0147 | 0.0154 | 0.0171 | 0.0194 | 61% |
| Ag–H | 2.474 | 1 | 0.0155 | 0.0156 | 0.0160 | 0.0168 | 0.0190 | 0.0218 | 60% |
| Ag–H | 2.476 | 1 | 0.0140 | 0.0141 | 0.0145 | 0.0152 | 0.0170 | 0.0192 | 61% |
| Ag–H | 2.479 | 1 | 0.0154 | 0.0155 | 0.0159 | 0.0168 | 0.0189 | 0.0217 | 60% |
| Ag–H | 2.809 | 1 | 0.0184 | 0.0208 | 0.0258 | 0.0316 | 0.0411 | 0.0513 | 25% |
| Ag–H | 2.814 | 1 | 0.0187 | 0.0211 | 0.0264 | 0.0323 | 0.0422 | 0.0527 | 24% |
| Ag–H | 2.816 | 1 | 0.0186 | 0.0210 | 0.0262 | 0.0322 | 0.0420 | 0.0524 | 24% |
| Ag–H | 2.822 | 1 | 0.0185 | 0.0209 | 0.0261 | 0.0320 | 0.0418 | 0.0522 | 24% |
| Ag–H | 2.822 | 1 | 0.0188 | 0.0213 | 0.0267 | 0.0328 | 0.0428 | 0.0535 | 24% |
| Ag–H | 2.822 | 1 | 0.0187 | 0.0211 | 0.0263 | 0.0322 | 0.0420 | 0.0524 | 24% |
| Ag–H | 2.825 | 1 | 0.0187 | 0.0212 | 0.0265 | 0.0326 | 0.0425 | 0.0532 | 23% |
| Ag–H | 2.826 | 1 | 0.0187 | 0.0212 | 0.0265 | 0.0325 | 0.0424 | 0.0530 | 24% |
| Ag–H | 2.916 | 1 | 0.0215 | 0.0255 | 0.0336 | 0.0428 | 0.0578 | 0.0735 | 20% |
| Ag–H | 2.927 | 1 | 0.0208 | 0.0248 | 0.0330 | 0.0421 | 0.0568 | 0.0723 | 21% |
| Ag–H | 2.931 | 1 | 0.0213 | 0.0253 | 0.0335 | 0.0428 | 0.0578 | 0.0735 | 21% |
| Ag–H | 2.947 | 1 | 0.0204 | 0.0243 | 0.0322 | 0.0410 | 0.0553 | 0.0702 | 19% |
| Ag–H | 2.961 | 1 | 0.0223 | 0.0267 | 0.0357 | 0.0458 | 0.0621 | 0.0792 | 17% |
| Ag–H | 2.963 | 1 | 0.0224 | 0.0269 | 0.0360 | 0.0462 | 0.0627 | 0.0800 | 18% |
| Ag–H | 2.966 | 1 | 0.0224 | 0.0269 | 0.0359 | 0.0462 | 0.0626 | 0.0799 | 18% |
| Ag–H | 3.080 | 1 | 0.0223 | 0.0273 | 0.0371 | 0.0481 | 0.0655 | 0.0838 | 17% |
| Li–O | 1.870 | 1 | 0.0064 | 0.0065 | 0.0069 | 0.0078 | 0.0097 | 0.0119 | 76% |
| Li–O | 1.877 | 1 | 0.0065 | 0.0066 | 0.0070 | 0.0080 | 0.0100 | 0.0123 | 76% |
| Li–O | 1.879 | 1 | 0.0066 | 0.0067 | 0.0071 | 0.0080 | 0.0100 | 0.0124 | 76% |
| Li–O | 1.879 | 1 | 0.0066 | 0.0066 | 0.0071 | 0.0081 | 0.0101 | 0.0125 | 75% |
| Li–O | 1.882 | 1 | 0.0066 | 0.0066 | 0.0071 | 0.0081 | 0.0101 | 0.0125 | 76% |
| Li–O | 1.883 | 1 | 0.0066 | 0.0066 | 0.0071 | 0.0081 | 0.0101 | 0.0125 | 77% |
| Li–O | 1.884 | 1 | 0.0066 | 0.0067 | 0.0072 | 0.0082 | 0.0103 | 0.0127 | 77% |
| Li–O | 1.884 | 1 | 0.0066 | 0.0067 | 0.0071 | 0.0081 | 0.0102 | 0.0125 | 76% |
| Li–O | 1.886 | 1 | 0.0066 | 0.0067 | 0.0072 | 0.0082 | 0.0103 | 0.0128 | 77% |
| Li–O | 1.887 | 1 | 0.0067 | 0.0068 | 0.0072 | 0.0083 | 0.0104 | 0.0128 | 75% |
| Li–O | 1.887 | 1 | 0.0067 | 0.0068 | 0.0073 | 0.0083 | 0.0105 | 0.0130 | 76% |
| Li–O | 1.888 | 1 | 0.0067 | 0.0068 | 0.0073 | 0.0083 | 0.0105 | 0.0130 | 77% |
| Li–O | 1.889 | 1 | 0.0067 | 0.0068 | 0.0073 | 0.0084 | 0.0105 | 0.0131 | 76% |
| Li–O | 1.890 | 1 | 0.0067 | 0.0068 | 0.0073 | 0.0083 | 0.0104 | 0.0129 | 77% |
| Li–O | 1.890 | 1 | 0.0067 | 0.0068 | 0.0073 | 0.0084 | 0.0106 | 0.0131 | 75% |
| Li–O | 1.896 | 1 | 0.0069 | 0.0069 | 0.0074 | 0.0085 | 0.0107 | 0.0133 | 76% |
| Li–O | 1.963 | 1 | 0.0081 | 0.0082 | 0.0092 | 0.0111 | 0.0145 | 0.0183 | 68% |
| Li–O | 1.966 | 1 | 0.0082 | 0.0083 | 0.0093 | 0.0112 | 0.0147 | 0.0186 | 68% |
| Li–O | 1.967 | 1 | 0.0082 | 0.0083 | 0.0094 | 0.0113 | 0.0148 | 0.0187 | 67% |
| Li–O | 1.967 | 1 | 0.0082 | 0.0083 | 0.0094 | 0.0113 | 0.0148 | 0.0188 | 68% |
| Li–O | 1.969 | 1 | 0.0082 | 0.0084 | 0.0094 | 0.0114 | 0.0150 | 0.0189 | 68% |
| Li–O | 1.971 | 1 | 0.0083 | 0.0084 | 0.0095 | 0.0114 | 0.0151 | 0.0191 | 67% |
| Li–O | 1.972 | 1 | 0.0083 | 0.0084 | 0.0095 | 0.0115 | 0.0152 | 0.0192 | 67% |
| Li–O | 1.979 | 1 | 0.0084 | 0.0086 | 0.0097 | 0.0118 | 0.0156 | 0.0198 | 67% |
| Li–O | 2.010 | 1 | 0.0084 | 0.0089 | 0.0105 | 0.0129 | 0.0173 | 0.0220 | 53% |
| Li–O | 2.011 | 1 | 0.0084 | 0.0089 | 0.0104 | 0.0128 | 0.0172 | 0.0219 | 53% |
| Li–O | 2.011 | 1 | 0.0084 | 0.0089 | 0.0105 | 0.0130 | 0.0174 | 0.0222 | 53% |
| Li–O | 2.013 | 1 | 0.0085 | 0.0090 | 0.0106 | 0.0131 | 0.0176 | 0.0224 | 52% |
| Li–O | 2.013 | 1 | 0.0084 | 0.0089 | 0.0105 | 0.0130 | 0.0174 | 0.0221 | 52% |
| Li–O | 2.014 | 1 | 0.0084 | 0.0089 | 0.0106 | 0.0130 | 0.0174 | 0.0222 | 53% |
| Li–O | 2.015 | 1 | 0.0085 | 0.0090 | 0.0107 | 0.0132 | 0.0177 | 0.0226 | 53% |
| Li–O | 2.016 | 1 | 0.0085 | 0.0090 | 0.0107 | 0.0132 | 0.0177 | 0.0225 | 52% |
| Ag–O | 2.069 | 1 | 0.0026 | 0.0027 | 0.0029 | 0.0034 | 0.0044 | 0.0055 | 88% |
| Ag–O | 2.069 | 1 | 0.0026 | 0.0027 | 0.0029 | 0.0034 | 0.0044 | 0.0055 | 87% |
| Ag–O | 2.069 | 1 | 0.0026 | 0.0027 | 0.0029 | 0.0034 | 0.0044 | 0.0055 | 87% |
| Ag–O | 2.069 | 1 | 0.0026 | 0.0027 | 0.0029 | 0.0034 | 0.0044 | 0.0055 | 87% |
| Ag–O | 2.069 | 1 | 0.0026 | 0.0027 | 0.0029 | 0.0034 | 0.0044 | 0.0055 | 88% |
| Ag–O | 2.070 | 1 | 0.0026 | 0.0027 | 0.0029 | 0.0034 | 0.0044 | 0.0055 | 87% |
| Ag–O | 2.070 | 1 | 0.0026 | 0.0027 | 0.0029 | 0.0034 | 0.0044 | 0.0055 | 87% |
| Ag–O | 2.070 | 1 | 0.0026 | 0.0027 | 0.0029 | 0.0034 | 0.0044 | 0.0055 | 88% |
| Ag–O | 2.089 | 1 | 0.0026 | 0.0027 | 0.0030 | 0.0036 | 0.0047 | 0.0059 | 85% |
| Ag–O | 2.089 | 1 | 0.0026 | 0.0027 | 0.0030 | 0.0036 | 0.0047 | 0.0059 | 85% |
| Ag–O | 2.090 | 1 | 0.0026 | 0.0027 | 0.0030 | 0.0036 | 0.0047 | 0.0059 | 85% |
| Ag–O | 2.090 | 1 | 0.0026 | 0.0027 | 0.0030 | 0.0036 | 0.0047 | 0.0059 | 85% |
| Ag–O | 2.090 | 1 | 0.0026 | 0.0027 | 0.0030 | 0.0036 | 0.0047 | 0.0059 | 85% |
| Ag–O | 2.090 | 1 | 0.0026 | 0.0027 | 0.0030 | 0.0036 | 0.0047 | 0.0059 | 85% |
| Ag–O | 2.091 | 1 | 0.0027 | 0.0027 | 0.0031 | 0.0036 | 0.0047 | 0.0060 | 85% |
| Ag–O | 2.091 | 1 | 0.0026 | 0.0027 | 0.0031 | 0.0036 | 0.0047 | 0.0060 | 85% |

Where a shell is narrow, a measurement sees its thermal σ² and the static variance of its lengths added together. By kind, and split at any gap of over 0.2 Å, these are:

| Pair | Contacts in the primitive cell | Mean length (Å) | Static variance (Å²) | Thermal σ² at 20 K (Å²) | At 300 K | Range of lengths (Å) | Range of σ² at 300 K |
| --- | --- | --- | --- | --- | --- | --- | --- |
| Li–H | 32 | 2.377 | 0.0058 | 0.0213 | 0.0260 | 2.219 to 2.487 | 0.0224 to 0.0303 |
| H–O | 16 | 0.968 | 0.0000 | 0.0048 | 0.0048 | 0.967 to 0.970 | 0.0048 to 0.0049 |
| Ag–H from 2.45 Å | 16 | 2.470 | 0.0000 | 0.0148 | 0.0161 | 2.451 to 2.479 | 0.0152 to 0.0169 |
| Ag–H from 2.81 Å | 16 | 2.890 | 0.0062 | 0.0202 | 0.0383 | 2.809 to 3.080 | 0.0316 to 0.0481 |
| Li–O | 32 | 1.938 | 0.0031 | 0.0075 | 0.0102 | 1.870 to 2.016 | 0.0078 to 0.0132 |
| Ag–O | 16 | 2.080 | 0.0001 | 0.0026 | 0.0035 | 2.069 to 2.091 | 0.0034 to 0.0036 |

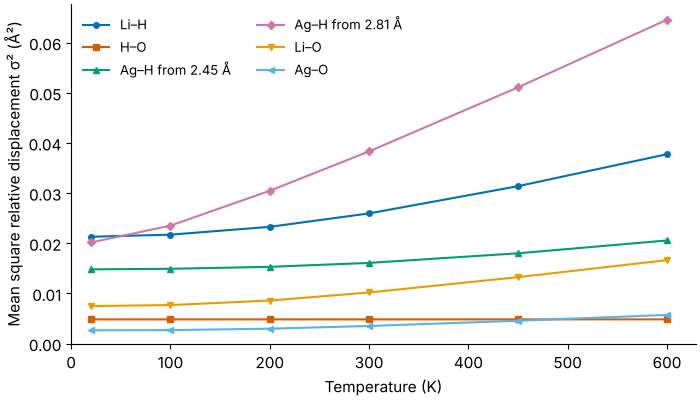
The mean σ² of each kind of near contact in ordering F2-1. A stiff bond has a small value that rises slowly.

#### Pair distribution

Every pair within 13.5 Å adds a Gaussian of variance σ² at its distance. With ρᵢⱼ(r) the pairs of two elements per Å and per atom, each counted from both of its atoms, ρ the atoms per Å³ and w an element's weight, G(r) = Σ wᵢ·wⱼ·ρᵢⱼ(r)/(⟨w⟩²·r) − 4πr·ρ. Here ρ = 1/9.994. For X-rays w is taken as the atomic number, and for neutrons it is the natural element's scattering length in pymatgen's table. That length is negative for H and Li, whose pairs with the other elements give negative peaks. At 300 K, in 1/Å²:

| r (Å) | X-rays | neutrons |
| --- | --- | --- |
| 1.20 | −1.51 | −1.65 |
| 1.30 | −1.63 | −1.64 |
| 1.40 | −1.76 | −1.77 |
| 1.50 | −1.89 | −1.94 |
| 1.60 | −2.01 | −2.43 |
| 1.70 | −2.08 | −4.89 |
| 1.80 | −1.99 | −13.27 |
| 1.90 | −1.83 | −20.94 |
| 2.00 | 0.58 | −0.81 |
| 2.10 | 3.36 | 26.95 |
| 2.20 | −1.85 | 0.49 |
| 2.30 | −2.69 | −4.34 |
| 2.40 | −2.67 | −7.83 |
| 2.50 | −2.74 | −9.45 |
| 2.60 | −2.88 | −7.31 |
| 2.70 | −2.62 | −4.40 |
| 2.80 | −0.97 | 0.46 |
| 2.90 | 2.97 | 10.42 |
| 3.00 | 7.71 | 20.40 |
| 3.10 | 9.52 | 21.22 |
| 3.20 | 7.03 | 12.69 |
| 3.30 | 2.91 | 2.90 |
| 3.40 | 0.16 | −1.40 |
| 3.50 | −0.56 | 0.79 |
| 3.60 | −0.03 | 7.25 |
| 3.70 | 0.71 | 12.63 |
| 3.80 | 0.79 | 10.68 |
| 3.90 | 0.07 | 1.26 |
| 4.00 | −0.90 | −8.10 |
| 4.10 | −1.59 | −9.53 |
| 4.20 | −2.01 | −10.43 |
| 4.30 | −2.16 | −15.22 |
| 4.40 | −2.06 | −16.19 |
| 4.50 | −2.04 | −12.83 |
| 4.60 | −2.12 | −6.51 |
| 4.70 | −2.04 | 0.22 |
| 4.80 | −1.71 | 4.72 |
| 4.90 | −1.48 | 5.04 |
| 5.00 | −1.57 | 1.33 |
| 5.10 | −1.89 | −4.56 |
| 5.20 | −2.01 | −9.40 |
| 5.30 | −1.67 | −10.65 |
| 5.40 | −1.22 | −8.90 |
| 5.50 | −1.04 | −5.81 |
| 5.60 | −0.88 | −2.30 |
| 5.70 | −0.26 | 1.24 |
| 5.80 | 0.70 | 4.47 |
| 5.90 | 1.32 | 7.17 |
| 6.00 | 1.21 | 9.31 |
| 6.10 | 0.71 | 10.55 |
| 6.20 | 0.18 | 9.61 |
| 6.30 | −0.45 | 5.12 |
| 6.40 | −1.26 | −1.75 |
| 6.50 | −1.87 | −7.01 |
| 6.60 | −1.70 | −7.96 |
| 6.70 | −0.36 | −5.49 |
| 6.80 | 1.77 | −2.20 |
| 6.90 | 3.35 | −0.28 |
| 7.00 | 3.07 | −0.36 |
| 7.10 | 1.53 | −0.51 |
| 7.20 | 0.80 | 1.87 |
| 7.30 | 1.48 | 6.10 |
| 7.40 | 2.20 | 9.13 |
| 7.50 | 1.79 | 9.25 |
| 7.60 | 0.51 | 7.24 |
| 7.70 | −0.89 | 4.22 |
| 7.80 | −2.31 | −0.02 |
| 7.90 | −3.56 | −5.11 |
| 8.00 | −3.58 | −8.49 |

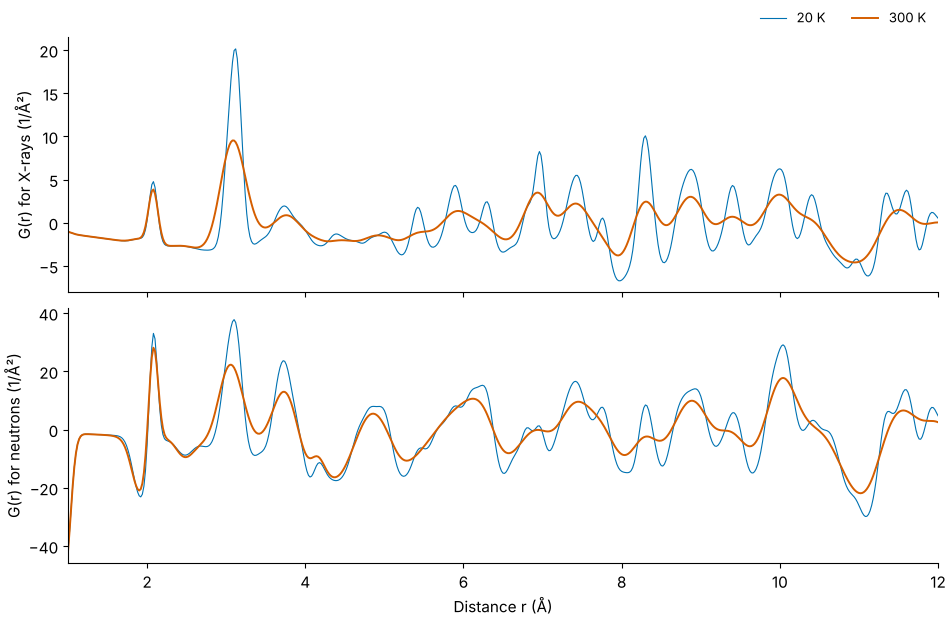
The reduced pair distribution function of ordering F2-1 at 20 and 300 K, weighted for X-rays and for neutrons. The peaks' widths come from harmonic vibration alone, with no instrument's blur.

#### Kinetic energies and isotopes

An atom's kinetic energy K is half of its share of every mode's energy, and its mean force constant is its mass times its mean square angular frequency. K exceeds the classical 3kT/2 by an amount that, when hot, goes as the force constant over the mass, so among one element's sites the stiffest draws the heavy isotopes most. Modes too soft to count elsewhere are given their classical energy here. For a nominal isotope one unit heavier than the element's mean mass m, whether or not it has one, ln β = (K/kT − 3/2)/(m + 1), to first order in the mass. For the first site below at 300 K that is (162.315/25.852 − 1.5)/(1.01 + 1) = 2379.80×10⁻³. Between two phases at equilibrium the difference of their 1000 ln β is the vibrational part of the fractionation, per thousand. In the heaviest elements the nucleus's size matters more.

| Element | Atoms | Nearest neighbour (Å) | K at 20 K (meV) | K at 300 K | K at 600 K | Force constant (N/m) | 1000 ln β at 300 K | At 600 K |
| --- | --- | --- | --- | --- | --- | --- | --- | --- |
| H | 1 | 0.970 | 159.451 | 162.315 | 177.113 | 278 | 2379.80 | 958.92 |
| H | 1 | 0.968 | 155.751 | 159.654 | 176.183 | 283 | 2328.53 | 949.96 |
| H | 1 | 0.970 | 159.471 | 162.340 | 177.152 | 278 | 2380.27 | 959.30 |
| H | 1 | 0.967 | 155.824 | 159.761 | 176.368 | 284 | 2330.59 | 951.75 |
| H | 1 | 0.968 | 155.899 | 159.770 | 176.272 | 283 | 2330.76 | 950.82 |
| H | 1 | 0.970 | 159.671 | 162.464 | 177.126 | 277 | 2382.66 | 959.04 |
| H | 1 | 0.967 | 156.052 | 159.882 | 176.404 | 284 | 2332.93 | 952.09 |
| H | 1 | 0.969 | 159.492 | 162.357 | 177.180 | 279 | 2380.61 | 959.57 |
| H | 1 | 0.969 | 159.316 | 162.209 | 177.071 | 278 | 2377.75 | 958.52 |
| H | 1 | 0.967 | 156.116 | 159.932 | 176.405 | 284 | 2333.88 | 952.11 |
| H | 1 | 0.969 | 159.346 | 162.242 | 177.125 | 279 | 2378.39 | 959.04 |
| H | 1 | 0.967 | 155.502 | 159.508 | 176.195 | 284 | 2325.71 | 950.08 |
| H | 1 | 0.968 | 156.012 | 159.832 | 176.265 | 283 | 2331.97 | 950.76 |
| H | 1 | 0.969 | 159.344 | 162.258 | 177.171 | 279 | 2378.70 | 959.48 |
| H | 1 | 0.967 | 155.876 | 159.786 | 176.364 | 284 | 2331.07 | 951.71 |
| H | 1 | 0.970 | 159.534 | 162.372 | 177.118 | 278 | 2380.89 | 958.97 |
| Li | 1 | 1.884 | 41.475 | 53.649 | 85.561 | 91 | 72.45 | 19.50 |
| Li | 1 | 1.879 | 41.360 | 53.607 | 85.540 | 90 | 72.24 | 19.45 |
| Li | 1 | 1.882 | 41.519 | 53.679 | 85.577 | 91 | 72.59 | 19.54 |
| Li | 1 | 1.879 | 41.562 | 53.707 | 85.594 | 91 | 72.73 | 19.58 |
| Li | 1 | 1.870 | 41.446 | 53.669 | 85.577 | 91 | 72.54 | 19.54 |
| Li | 1 | 1.877 | 41.497 | 53.694 | 85.591 | 91 | 72.67 | 19.57 |
| Li | 1 | 1.884 | 41.461 | 53.634 | 85.550 | 90 | 72.37 | 19.47 |
| Li | 1 | 1.883 | 41.667 | 53.776 | 85.633 | 91 | 73.07 | 19.67 |
| O | 1 | 0.970 | 37.785 | 54.422 | 87.933 | 384 | 35.60 | 11.81 |
| O | 1 | 0.970 | 37.818 | 54.443 | 87.941 | 383 | 35.65 | 11.82 |
| O | 1 | 0.967 | 35.159 | 53.058 | 87.202 | 369 | 32.50 | 10.98 |
| O | 1 | 0.970 | 37.771 | 54.419 | 87.931 | 384 | 35.59 | 11.80 |
| O | 1 | 0.969 | 37.895 | 54.496 | 87.976 | 385 | 35.77 | 11.86 |
| O | 1 | 0.968 | 35.016 | 53.030 | 87.184 | 368 | 32.43 | 10.95 |
| O | 1 | 0.968 | 34.977 | 52.952 | 87.139 | 367 | 32.25 | 10.90 |
| O | 1 | 0.967 | 35.208 | 53.103 | 87.227 | 370 | 32.60 | 11.00 |
| O | 1 | 0.969 | 37.741 | 54.429 | 87.941 | 384 | 35.61 | 11.82 |
| O | 1 | 0.969 | 37.798 | 54.435 | 87.943 | 384 | 35.63 | 11.82 |
| O | 1 | 0.967 | 35.216 | 53.104 | 87.227 | 370 | 32.60 | 11.00 |
| O | 1 | 0.969 | 37.730 | 54.402 | 87.924 | 384 | 35.55 | 11.80 |
| O | 1 | 0.970 | 37.861 | 54.475 | 87.961 | 384 | 35.72 | 11.84 |
| O | 1 | 0.968 | 34.996 | 52.996 | 87.165 | 367 | 32.35 | 10.93 |
| O | 1 | 0.967 | 35.129 | 53.046 | 87.193 | 369 | 32.47 | 10.96 |
| O | 1 | 0.967 | 35.149 | 53.084 | 87.217 | 370 | 32.55 | 10.99 |
| Ag | 1 | 2.069 | 9.978 | 40.420 | 78.420 | 151 | 0.58 | 0.15 |
| Ag | 1 | 2.070 | 9.981 | 40.414 | 78.416 | 150 | 0.58 | 0.15 |
| Ag | 1 | 2.069 | 10.000 | 40.416 | 78.417 | 150 | 0.58 | 0.15 |
| Ag | 1 | 2.069 | 9.969 | 40.416 | 78.417 | 150 | 0.58 | 0.15 |
| Ag | 1 | 2.069 | 9.984 | 40.419 | 78.419 | 150 | 0.58 | 0.15 |
| Ag | 1 | 2.069 | 10.001 | 40.416 | 78.417 | 150 | 0.58 | 0.15 |
| Ag | 1 | 2.070 | 9.990 | 40.418 | 78.418 | 150 | 0.58 | 0.15 |
| Ag | 1 | 2.070 | 9.986 | 40.415 | 78.416 | 150 | 0.58 | 0.15 |

### Ordering F2-2

The phonons are the learned potential's, from a supercell of 576 atoms and a mesh of 18×4×4 wave vectors. Distances are those of its static structure, with no thermal expansion.

#### Near contacts

Each row is a set of contacts that symmetry makes equal, in the first shell of its two elements. Two elements are listed if their shortest distance is within 1.25 times the larger of their nearest-neighbour distances. A shell ends at the widest gap in their distances that begins within 1.35 times the shortest. σ² is in Å². The last column is the share of the two atoms' separate motion at 300 K that their moving together removes.

| Pair | Length (Å) | In the primitive cell | σ² at 20 K | σ² at 100 K | σ² at 200 K | σ² at 300 K | σ² at 450 K | σ² at 600 K | Correlation |
| --- | --- | --- | --- | --- | --- | --- | --- | --- | --- |
| Li–H | 2.224 | 1 | 0.0224 | 0.0230 | 0.0248 | 0.0277 | 0.0333 | 0.0399 | 46% |
| Li–H | 2.227 | 1 | 0.0225 | 0.0231 | 0.0250 | 0.0279 | 0.0336 | 0.0404 | 46% |
| Li–H | 2.243 | 1 | 0.0228 | 0.0235 | 0.0258 | 0.0292 | 0.0355 | 0.0429 | 47% |
| Li–H | 2.248 | 1 | 0.0229 | 0.0236 | 0.0259 | 0.0292 | 0.0356 | 0.0430 | 46% |
| Li–H | 2.254 | 1 | 0.0227 | 0.0234 | 0.0256 | 0.0288 | 0.0350 | 0.0423 | 46% |
| Li–H | 2.255 | 1 | 0.0228 | 0.0235 | 0.0257 | 0.0289 | 0.0352 | 0.0425 | 45% |
| Li–H | 2.272 | 1 | 0.0229 | 0.0236 | 0.0260 | 0.0294 | 0.0359 | 0.0434 | 46% |
| Li–H | 2.272 | 1 | 0.0226 | 0.0231 | 0.0252 | 0.0282 | 0.0342 | 0.0412 | 44% |
| Li–H | 2.364 | 1 | 0.0196 | 0.0199 | 0.0209 | 0.0228 | 0.0269 | 0.0319 | 53% |
| Li–H | 2.377 | 1 | 0.0242 | 0.0246 | 0.0262 | 0.0294 | 0.0360 | 0.0437 | 49% |
| Li–H | 2.378 | 1 | 0.0196 | 0.0199 | 0.0210 | 0.0230 | 0.0273 | 0.0325 | 54% |
| Li–H | 2.388 | 1 | 0.0199 | 0.0202 | 0.0213 | 0.0234 | 0.0278 | 0.0331 | 54% |
| Li–H | 2.392 | 1 | 0.0195 | 0.0198 | 0.0210 | 0.0231 | 0.0275 | 0.0328 | 54% |
| Li–H | 2.398 | 1 | 0.0244 | 0.0248 | 0.0266 | 0.0300 | 0.0369 | 0.0449 | 48% |
| Li–H | 2.402 | 1 | 0.0237 | 0.0240 | 0.0255 | 0.0284 | 0.0347 | 0.0420 | 49% |
| Li–H | 2.405 | 1 | 0.0241 | 0.0244 | 0.0259 | 0.0290 | 0.0355 | 0.0431 | 48% |
| Li–H | 2.407 | 1 | 0.0198 | 0.0201 | 0.0212 | 0.0234 | 0.0279 | 0.0332 | 54% |
| Li–H | 2.409 | 1 | 0.0198 | 0.0201 | 0.0213 | 0.0234 | 0.0279 | 0.0333 | 54% |
| Li–H | 2.412 | 1 | 0.0238 | 0.0241 | 0.0256 | 0.0287 | 0.0351 | 0.0426 | 49% |
| Li–H | 2.413 | 1 | 0.0239 | 0.0242 | 0.0258 | 0.0289 | 0.0353 | 0.0429 | 49% |
| Li–H | 2.415 | 1 | 0.0239 | 0.0242 | 0.0259 | 0.0290 | 0.0356 | 0.0432 | 48% |
| Li–H | 2.417 | 1 | 0.0238 | 0.0241 | 0.0257 | 0.0288 | 0.0353 | 0.0428 | 49% |
| Li–H | 2.422 | 1 | 0.0196 | 0.0199 | 0.0210 | 0.0231 | 0.0275 | 0.0328 | 53% |
| Li–H | 2.423 | 1 | 0.0187 | 0.0190 | 0.0202 | 0.0222 | 0.0264 | 0.0315 | 54% |
| Li–H | 2.427 | 1 | 0.0193 | 0.0196 | 0.0208 | 0.0229 | 0.0273 | 0.0326 | 54% |
| Li–H | 2.427 | 1 | 0.0190 | 0.0194 | 0.0208 | 0.0231 | 0.0278 | 0.0333 | 55% |
| Li–H | 2.451 | 1 | 0.0187 | 0.0191 | 0.0204 | 0.0226 | 0.0271 | 0.0324 | 53% |
| Li–H | 2.454 | 1 | 0.0191 | 0.0194 | 0.0206 | 0.0227 | 0.0271 | 0.0324 | 55% |
| Li–H | 2.454 | 1 | 0.0187 | 0.0191 | 0.0204 | 0.0226 | 0.0271 | 0.0324 | 53% |
| Li–H | 2.472 | 1 | 0.0184 | 0.0188 | 0.0201 | 0.0224 | 0.0269 | 0.0322 | 53% |
| Li–H | 2.478 | 1 | 0.0186 | 0.0190 | 0.0203 | 0.0225 | 0.0271 | 0.0324 | 53% |
| Li–H | 2.495 | 1 | 0.0192 | 0.0196 | 0.0213 | 0.0239 | 0.0292 | 0.0352 | 54% |
| H–O | 0.967 | 1 | 0.0048 | 0.0048 | 0.0048 | 0.0048 | 0.0048 | 0.0048 | 91% |
| H–O | 0.967 | 1 | 0.0048 | 0.0048 | 0.0048 | 0.0048 | 0.0048 | 0.0048 | 91% |
| H–O | 0.967 | 1 | 0.0048 | 0.0048 | 0.0048 | 0.0048 | 0.0048 | 0.0048 | 91% |
| H–O | 0.967 | 1 | 0.0048 | 0.0048 | 0.0048 | 0.0048 | 0.0048 | 0.0048 | 91% |
| H–O | 0.968 | 1 | 0.0048 | 0.0048 | 0.0048 | 0.0048 | 0.0048 | 0.0048 | 91% |
| H–O | 0.968 | 1 | 0.0048 | 0.0048 | 0.0048 | 0.0048 | 0.0048 | 0.0048 | 91% |
| H–O | 0.968 | 1 | 0.0048 | 0.0048 | 0.0048 | 0.0048 | 0.0048 | 0.0048 | 91% |
| H–O | 0.968 | 1 | 0.0048 | 0.0048 | 0.0048 | 0.0048 | 0.0048 | 0.0048 | 91% |
| H–O | 0.969 | 1 | 0.0049 | 0.0049 | 0.0049 | 0.0049 | 0.0049 | 0.0049 | 88% |
| H–O | 0.969 | 1 | 0.0049 | 0.0049 | 0.0049 | 0.0049 | 0.0049 | 0.0049 | 88% |
| H–O | 0.970 | 1 | 0.0049 | 0.0049 | 0.0049 | 0.0049 | 0.0049 | 0.0049 | 88% |
| H–O | 0.970 | 1 | 0.0049 | 0.0049 | 0.0049 | 0.0049 | 0.0049 | 0.0049 | 88% |
| H–O | 0.970 | 1 | 0.0049 | 0.0049 | 0.0049 | 0.0049 | 0.0049 | 0.0049 | 88% |
| H–O | 0.970 | 1 | 0.0049 | 0.0049 | 0.0049 | 0.0049 | 0.0049 | 0.0049 | 88% |
| H–O | 0.970 | 1 | 0.0049 | 0.0049 | 0.0049 | 0.0049 | 0.0049 | 0.0049 | 88% |
| H–O | 0.970 | 1 | 0.0049 | 0.0049 | 0.0049 | 0.0049 | 0.0049 | 0.0049 | 88% |
| Ag–H | 2.452 | 1 | 0.0155 | 0.0156 | 0.0160 | 0.0168 | 0.0189 | 0.0216 | 60% |
| Ag–H | 2.455 | 1 | 0.0155 | 0.0156 | 0.0160 | 0.0169 | 0.0190 | 0.0218 | 61% |
| Ag–H | 2.458 | 1 | 0.0154 | 0.0155 | 0.0160 | 0.0168 | 0.0189 | 0.0216 | 60% |
| Ag–H | 2.459 | 1 | 0.0156 | 0.0157 | 0.0161 | 0.0169 | 0.0191 | 0.0219 | 60% |
| Ag–H | 2.462 | 1 | 0.0154 | 0.0156 | 0.0160 | 0.0168 | 0.0189 | 0.0217 | 61% |
| Ag–H | 2.464 | 1 | 0.0154 | 0.0155 | 0.0160 | 0.0168 | 0.0189 | 0.0217 | 61% |
| Ag–H | 2.467 | 1 | 0.0154 | 0.0155 | 0.0159 | 0.0168 | 0.0189 | 0.0217 | 61% |
| Ag–H | 2.473 | 1 | 0.0141 | 0.0142 | 0.0146 | 0.0153 | 0.0170 | 0.0193 | 61% |
| Ag–H | 2.473 | 1 | 0.0141 | 0.0142 | 0.0146 | 0.0153 | 0.0170 | 0.0193 | 61% |
| Ag–H | 2.473 | 1 | 0.0142 | 0.0143 | 0.0146 | 0.0153 | 0.0171 | 0.0194 | 61% |
| Ag–H | 2.475 | 1 | 0.0140 | 0.0141 | 0.0145 | 0.0152 | 0.0169 | 0.0192 | 61% |
| Ag–H | 2.475 | 1 | 0.0140 | 0.0142 | 0.0145 | 0.0152 | 0.0170 | 0.0192 | 61% |
| Ag–H | 2.475 | 1 | 0.0140 | 0.0141 | 0.0145 | 0.0152 | 0.0169 | 0.0192 | 62% |
| Ag–H | 2.476 | 1 | 0.0141 | 0.0143 | 0.0146 | 0.0153 | 0.0170 | 0.0194 | 61% |
| Ag–H | 2.476 | 1 | 0.0141 | 0.0143 | 0.0146 | 0.0153 | 0.0171 | 0.0194 | 62% |
| Ag–H | 2.480 | 1 | 0.0155 | 0.0156 | 0.0160 | 0.0169 | 0.0191 | 0.0219 | 61% |
| Ag–H | 2.803 | 1 | 0.0183 | 0.0206 | 0.0256 | 0.0312 | 0.0406 | 0.0506 | 25% |
| Ag–H | 2.808 | 1 | 0.0184 | 0.0208 | 0.0258 | 0.0316 | 0.0411 | 0.0513 | 25% |
| Ag–H | 2.810 | 1 | 0.0185 | 0.0209 | 0.0260 | 0.0318 | 0.0414 | 0.0517 | 25% |
| Ag–H | 2.816 | 1 | 0.0187 | 0.0212 | 0.0264 | 0.0323 | 0.0422 | 0.0527 | 24% |
| Ag–H | 2.817 | 1 | 0.0186 | 0.0210 | 0.0262 | 0.0321 | 0.0418 | 0.0522 | 24% |
| Ag–H | 2.818 | 1 | 0.0189 | 0.0214 | 0.0267 | 0.0329 | 0.0430 | 0.0538 | 24% |
| Ag–H | 2.824 | 1 | 0.0187 | 0.0211 | 0.0264 | 0.0324 | 0.0423 | 0.0529 | 23% |
| Ag–H | 2.828 | 1 | 0.0187 | 0.0212 | 0.0265 | 0.0326 | 0.0425 | 0.0532 | 24% |
| Ag–H | 2.879 | 1 | 0.0209 | 0.0246 | 0.0321 | 0.0406 | 0.0546 | 0.0692 | 21% |
| Ag–H | 2.921 | 1 | 0.0213 | 0.0254 | 0.0337 | 0.0431 | 0.0582 | 0.0741 | 19% |
| Ag–H | 2.954 | 1 | 0.0200 | 0.0239 | 0.0317 | 0.0404 | 0.0544 | 0.0691 | 21% |
| Ag–H | 2.988 | 1 | 0.0213 | 0.0255 | 0.0340 | 0.0435 | 0.0588 | 0.0749 | 18% |
| Ag–H | 2.992 | 1 | 0.0209 | 0.0251 | 0.0334 | 0.0427 | 0.0577 | 0.0734 | 20% |
| Ag–H | 2.993 | 1 | 0.0214 | 0.0257 | 0.0342 | 0.0437 | 0.0591 | 0.0753 | 18% |
| Ag–H | 3.030 | 1 | 0.0218 | 0.0264 | 0.0355 | 0.0457 | 0.0620 | 0.0791 | 17% |
| Ag–H | 3.037 | 1 | 0.0216 | 0.0261 | 0.0350 | 0.0450 | 0.0610 | 0.0778 | 18% |
| Li–O | 1.870 | 1 | 0.0064 | 0.0065 | 0.0069 | 0.0078 | 0.0097 | 0.0120 | 77% |
| Li–O | 1.872 | 1 | 0.0065 | 0.0065 | 0.0069 | 0.0079 | 0.0098 | 0.0121 | 76% |
| Li–O | 1.872 | 1 | 0.0064 | 0.0065 | 0.0069 | 0.0078 | 0.0097 | 0.0120 | 77% |
| Li–O | 1.873 | 1 | 0.0065 | 0.0065 | 0.0070 | 0.0079 | 0.0099 | 0.0121 | 76% |
| Li–O | 1.874 | 1 | 0.0065 | 0.0065 | 0.0070 | 0.0079 | 0.0098 | 0.0121 | 76% |
| Li–O | 1.879 | 1 | 0.0066 | 0.0066 | 0.0071 | 0.0081 | 0.0101 | 0.0125 | 76% |
| Li–O | 1.880 | 1 | 0.0066 | 0.0067 | 0.0071 | 0.0080 | 0.0100 | 0.0124 | 77% |
| Li–O | 1.882 | 1 | 0.0066 | 0.0066 | 0.0071 | 0.0081 | 0.0102 | 0.0126 | 77% |
| Li–O | 1.886 | 1 | 0.0067 | 0.0067 | 0.0072 | 0.0082 | 0.0103 | 0.0128 | 76% |
| Li–O | 1.888 | 1 | 0.0067 | 0.0068 | 0.0073 | 0.0083 | 0.0105 | 0.0129 | 76% |
| Li–O | 1.889 | 1 | 0.0067 | 0.0067 | 0.0072 | 0.0082 | 0.0104 | 0.0128 | 77% |
| Li–O | 1.890 | 1 | 0.0067 | 0.0068 | 0.0073 | 0.0083 | 0.0105 | 0.0130 | 77% |
| Li–O | 1.894 | 1 | 0.0068 | 0.0069 | 0.0074 | 0.0085 | 0.0107 | 0.0132 | 76% |
| Li–O | 1.896 | 1 | 0.0068 | 0.0069 | 0.0074 | 0.0085 | 0.0107 | 0.0132 | 77% |
| Li–O | 1.897 | 1 | 0.0068 | 0.0069 | 0.0074 | 0.0085 | 0.0107 | 0.0133 | 77% |
| Li–O | 1.897 | 1 | 0.0068 | 0.0069 | 0.0074 | 0.0085 | 0.0108 | 0.0134 | 77% |
| Li–O | 1.968 | 1 | 0.0082 | 0.0083 | 0.0094 | 0.0113 | 0.0149 | 0.0188 | 68% |
| Li–O | 1.971 | 1 | 0.0083 | 0.0084 | 0.0095 | 0.0114 | 0.0151 | 0.0191 | 68% |
| Li–O | 1.972 | 1 | 0.0083 | 0.0084 | 0.0095 | 0.0115 | 0.0152 | 0.0192 | 68% |
| Li–O | 1.973 | 1 | 0.0083 | 0.0085 | 0.0096 | 0.0116 | 0.0153 | 0.0194 | 68% |
| Li–O | 1.973 | 1 | 0.0083 | 0.0085 | 0.0096 | 0.0116 | 0.0153 | 0.0193 | 67% |
| Li–O | 1.974 | 1 | 0.0083 | 0.0084 | 0.0095 | 0.0115 | 0.0152 | 0.0192 | 67% |
| Li–O | 1.976 | 1 | 0.0084 | 0.0085 | 0.0097 | 0.0117 | 0.0155 | 0.0197 | 67% |
| Li–O | 1.977 | 1 | 0.0084 | 0.0085 | 0.0097 | 0.0117 | 0.0155 | 0.0196 | 67% |
| Li–O | 2.008 | 1 | 0.0083 | 0.0088 | 0.0103 | 0.0127 | 0.0170 | 0.0216 | 52% |
| Li–O | 2.011 | 1 | 0.0084 | 0.0089 | 0.0105 | 0.0130 | 0.0174 | 0.0222 | 53% |
| Li–O | 2.012 | 1 | 0.0084 | 0.0089 | 0.0105 | 0.0130 | 0.0174 | 0.0221 | 53% |
| Li–O | 2.012 | 1 | 0.0084 | 0.0089 | 0.0105 | 0.0130 | 0.0174 | 0.0222 | 53% |
| Li–O | 2.012 | 1 | 0.0084 | 0.0089 | 0.0105 | 0.0130 | 0.0174 | 0.0221 | 53% |
| Li–O | 2.014 | 1 | 0.0085 | 0.0090 | 0.0106 | 0.0131 | 0.0175 | 0.0223 | 53% |
| Li–O | 2.015 | 1 | 0.0084 | 0.0090 | 0.0106 | 0.0131 | 0.0175 | 0.0224 | 52% |
| Li–O | 2.015 | 1 | 0.0085 | 0.0090 | 0.0107 | 0.0132 | 0.0177 | 0.0225 | 52% |
| Ag–O | 2.068 | 1 | 0.0026 | 0.0027 | 0.0029 | 0.0034 | 0.0044 | 0.0055 | 87% |
| Ag–O | 2.068 | 1 | 0.0026 | 0.0027 | 0.0029 | 0.0034 | 0.0044 | 0.0055 | 87% |
| Ag–O | 2.068 | 1 | 0.0026 | 0.0026 | 0.0029 | 0.0034 | 0.0044 | 0.0055 | 88% |
| Ag–O | 2.069 | 1 | 0.0026 | 0.0027 | 0.0029 | 0.0034 | 0.0044 | 0.0055 | 88% |
| Ag–O | 2.069 | 1 | 0.0026 | 0.0027 | 0.0029 | 0.0034 | 0.0044 | 0.0055 | 88% |
| Ag–O | 2.069 | 1 | 0.0026 | 0.0027 | 0.0029 | 0.0034 | 0.0044 | 0.0055 | 87% |
| Ag–O | 2.069 | 1 | 0.0026 | 0.0027 | 0.0029 | 0.0034 | 0.0044 | 0.0055 | 88% |
| Ag–O | 2.070 | 1 | 0.0026 | 0.0027 | 0.0029 | 0.0034 | 0.0044 | 0.0055 | 87% |
| Ag–O | 2.089 | 1 | 0.0026 | 0.0027 | 0.0030 | 0.0036 | 0.0047 | 0.0059 | 85% |
| Ag–O | 2.089 | 1 | 0.0026 | 0.0027 | 0.0030 | 0.0036 | 0.0047 | 0.0059 | 85% |
| Ag–O | 2.090 | 1 | 0.0026 | 0.0027 | 0.0030 | 0.0036 | 0.0047 | 0.0059 | 85% |
| Ag–O | 2.090 | 1 | 0.0026 | 0.0027 | 0.0030 | 0.0036 | 0.0047 | 0.0059 | 85% |
| Ag–O | 2.090 | 1 | 0.0026 | 0.0027 | 0.0030 | 0.0036 | 0.0047 | 0.0059 | 85% |
| Ag–O | 2.090 | 1 | 0.0026 | 0.0027 | 0.0031 | 0.0036 | 0.0047 | 0.0060 | 86% |
| Ag–O | 2.091 | 1 | 0.0026 | 0.0027 | 0.0031 | 0.0036 | 0.0047 | 0.0060 | 85% |
| Ag–O | 2.092 | 1 | 0.0027 | 0.0027 | 0.0031 | 0.0036 | 0.0048 | 0.0060 | 85% |

Where a shell is narrow, a measurement sees its thermal σ² and the static variance of its lengths added together. By kind, and split at any gap of over 0.2 Å, these are:

| Pair | Contacts in the primitive cell | Mean length (Å) | Static variance (Å²) | Thermal σ² at 20 K (Å²) | At 300 K | Range of lengths (Å) | Range of σ² at 300 K |
| --- | --- | --- | --- | --- | --- | --- | --- |
| Li–H | 32 | 2.377 | 0.0063 | 0.0213 | 0.0259 | 2.224 to 2.495 | 0.0222 to 0.0300 |
| H–O | 16 | 0.969 | 0.0000 | 0.0048 | 0.0048 | 0.967 to 0.970 | 0.0048 to 0.0049 |
| Ag–H from 2.45 Å | 16 | 2.468 | 0.0001 | 0.0148 | 0.0161 | 2.452 to 2.480 | 0.0152 to 0.0169 |
| Ag–H from 2.80 Å | 16 | 2.895 | 0.0076 | 0.0199 | 0.0376 | 2.803 to 3.037 | 0.0312 to 0.0457 |
| Li–O | 32 | 1.938 | 0.0032 | 0.0075 | 0.0102 | 1.870 to 2.015 | 0.0078 to 0.0132 |
| Ag–O | 16 | 2.079 | 0.0001 | 0.0026 | 0.0035 | 2.068 to 2.092 | 0.0034 to 0.0036 |

#### Pair distribution

Every pair within 13.5 Å adds a Gaussian of variance σ² at its distance. With ρᵢⱼ(r) the pairs of two elements per Å and per atom, each counted from both of its atoms, ρ the atoms per Å³ and w an element's weight, G(r) = Σ wᵢ·wⱼ·ρᵢⱼ(r)/(⟨w⟩²·r) − 4πr·ρ. Here ρ = 1/9.996. For X-rays w is taken as the atomic number, and for neutrons it is the natural element's scattering length in pymatgen's table. That length is negative for H and Li, whose pairs with the other elements give negative peaks. At 300 K, in 1/Å²:

| r (Å) | X-rays | neutrons |
| --- | --- | --- |
| 1.20 | −1.51 | −1.66 |
| 1.30 | −1.63 | −1.63 |
| 1.40 | −1.76 | −1.77 |
| 1.50 | −1.89 | −1.94 |
| 1.60 | −2.01 | −2.44 |
| 1.70 | −2.08 | −4.95 |
| 1.80 | −1.99 | −13.38 |
| 1.90 | −1.83 | −20.93 |
| 2.00 | 0.59 | −0.80 |
| 2.10 | 3.35 | 26.72 |
| 2.20 | −1.84 | 0.28 |
| 2.30 | −2.68 | −4.58 |
| 2.40 | −2.67 | −7.98 |
| 2.50 | −2.74 | −9.41 |
| 2.60 | −2.88 | −7.15 |
| 2.70 | −2.63 | −4.21 |
| 2.80 | −0.98 | 0.77 |
| 2.90 | 2.95 | 11.01 |
| 3.00 | 7.69 | 20.94 |
| 3.10 | 9.52 | 20.75 |
| 3.20 | 7.06 | 11.54 |
| 3.30 | 2.90 | 2.41 |
| 3.40 | 0.06 | −1.72 |
| 3.50 | −0.71 | 0.14 |
| 3.60 | −0.06 | 7.59 |
| 3.70 | 0.90 | 14.69 |
| 3.80 | 1.07 | 13.07 |
| 3.90 | 0.21 | 2.12 |
| 4.00 | −0.92 | −8.84 |
| 4.10 | −1.68 | −10.62 |
| 4.20 | −2.09 | −11.24 |
| 4.30 | −2.21 | −15.89 |
| 4.40 | −2.10 | −16.95 |
| 4.50 | −2.07 | −13.58 |
| 4.60 | −2.13 | −6.94 |
| 4.70 | −2.02 | 0.20 |
| 4.80 | −1.70 | 4.65 |
| 4.90 | −1.56 | 4.43 |
| 5.00 | −1.70 | 1.16 |
| 5.10 | −1.90 | −2.69 |
| 5.20 | −1.90 | −6.17 |
| 5.30 | −1.55 | −8.75 |
| 5.40 | −1.15 | −9.90 |
| 5.50 | −1.05 | −8.60 |
| 5.60 | −0.96 | −4.48 |
| 5.70 | −0.35 | 0.83 |
| 5.80 | 0.68 | 5.25 |
| 5.90 | 1.37 | 8.14 |
| 6.00 | 1.26 | 10.07 |
| 6.10 | 0.71 | 11.25 |
| 6.20 | 0.16 | 10.43 |
| 6.30 | −0.43 | 5.84 |
| 6.40 | −1.19 | −1.68 |
| 6.50 | −1.81 | −8.04 |
| 6.60 | −1.70 | −10.00 |
| 6.70 | −0.41 | −7.61 |
| 6.80 | 1.71 | −3.42 |
| 6.90 | 3.26 | −0.48 |
| 7.00 | 3.04 | 0.46 |
| 7.10 | 1.66 | 1.32 |
| 7.20 | 0.98 | 4.01 |
| 7.30 | 1.51 | 7.65 |
| 7.40 | 2.02 | 9.48 |
| 7.50 | 1.57 | 8.44 |
| 7.60 | 0.43 | 6.01 |
| 7.70 | −0.85 | 3.28 |
| 7.80 | −2.24 | −0.40 |
| 7.90 | −3.42 | −4.94 |
| 8.00 | −3.40 | −8.13 |

#### Kinetic energies and isotopes

An atom's kinetic energy K is half of its share of every mode's energy, and its mean force constant is its mass times its mean square angular frequency. K exceeds the classical 3kT/2 by an amount that, when hot, goes as the force constant over the mass, so among one element's sites the stiffest draws the heavy isotopes most. Modes too soft to count elsewhere are given their classical energy here. For a nominal isotope one unit heavier than the element's mean mass m, whether or not it has one, ln β = (K/kT − 3/2)/(m + 1), to first order in the mass. For the first site below at 300 K that is (162.243/25.852 − 1.5)/(1.01 + 1) = 2378.41×10⁻³. Between two phases at equilibrium the difference of their 1000 ln β is the vibrational part of the fractionation, per thousand. In the heaviest elements the nucleus's size matters more.

| Element | Atoms | Nearest neighbour (Å) | K at 20 K (meV) | K at 300 K | K at 600 K | Force constant (N/m) | 1000 ln β at 300 K | At 600 K |
| --- | --- | --- | --- | --- | --- | --- | --- | --- |
| H | 1 | 0.969 | 159.339 | 162.243 | 177.133 | 279 | 2378.41 | 959.12 |
| H | 1 | 0.970 | 159.740 | 162.548 | 177.238 | 278 | 2384.28 | 960.12 |
| H | 1 | 0.970 | 159.704 | 162.509 | 177.193 | 278 | 2383.53 | 959.69 |
| H | 1 | 0.970 | 159.267 | 162.167 | 177.036 | 278 | 2376.93 | 958.18 |
| H | 1 | 0.968 | 155.665 | 159.616 | 176.195 | 283 | 2327.79 | 950.09 |
| H | 1 | 0.967 | 155.848 | 159.740 | 176.304 | 284 | 2330.19 | 951.13 |
| H | 1 | 0.968 | 155.984 | 159.795 | 176.280 | 283 | 2331.25 | 950.90 |
| H | 1 | 0.967 | 155.842 | 159.760 | 176.323 | 284 | 2330.58 | 951.32 |
| H | 1 | 0.970 | 159.841 | 162.596 | 177.169 | 277 | 2385.21 | 959.46 |
| H | 1 | 0.970 | 159.547 | 162.401 | 177.194 | 278 | 2381.44 | 959.71 |
| H | 1 | 0.969 | 159.547 | 162.413 | 177.229 | 279 | 2381.68 | 960.04 |
| H | 1 | 0.970 | 159.372 | 162.255 | 177.105 | 278 | 2378.64 | 958.85 |
| H | 1 | 0.968 | 155.985 | 159.852 | 176.341 | 283 | 2332.35 | 951.49 |
| H | 1 | 0.967 | 155.740 | 159.611 | 176.211 | 284 | 2327.70 | 950.23 |
| H | 1 | 0.968 | 156.014 | 159.831 | 176.257 | 283 | 2331.94 | 950.68 |
| H | 1 | 0.967 | 155.922 | 159.794 | 176.324 | 284 | 2331.23 | 951.32 |
| Li | 1 | 1.886 | 41.095 | 53.418 | 85.431 | 89 | 71.32 | 19.18 |
| Li | 1 | 1.880 | 41.455 | 53.684 | 85.587 | 91 | 72.62 | 19.56 |
| Li | 1 | 1.872 | 41.474 | 53.663 | 85.571 | 91 | 72.52 | 19.52 |
| Li | 1 | 1.879 | 41.624 | 53.752 | 85.621 | 91 | 72.95 | 19.65 |
| Li | 1 | 1.872 | 41.407 | 53.641 | 85.561 | 91 | 72.41 | 19.50 |
| Li | 1 | 1.870 | 41.652 | 53.805 | 85.657 | 92 | 73.21 | 19.73 |
| Li | 1 | 1.874 | 41.467 | 53.646 | 85.558 | 91 | 72.43 | 19.49 |
| Li | 1 | 1.873 | 41.486 | 53.670 | 85.575 | 91 | 72.55 | 19.53 |
| O | 1 | 0.970 | 37.724 | 54.400 | 87.923 | 384 | 35.55 | 11.80 |
| O | 1 | 0.970 | 37.867 | 54.472 | 87.958 | 384 | 35.71 | 11.84 |
| O | 1 | 0.967 | 35.130 | 53.054 | 87.196 | 369 | 32.49 | 10.97 |
| O | 1 | 0.970 | 37.901 | 54.486 | 87.967 | 384 | 35.74 | 11.85 |
| O | 1 | 0.969 | 37.965 | 54.532 | 87.994 | 385 | 35.85 | 11.88 |
| O | 1 | 0.968 | 34.986 | 52.964 | 87.147 | 367 | 32.28 | 10.91 |
| O | 1 | 0.968 | 35.039 | 53.021 | 87.180 | 368 | 32.41 | 10.95 |
| O | 1 | 0.967 | 35.117 | 53.025 | 87.181 | 368 | 32.42 | 10.95 |
| O | 1 | 0.970 | 37.757 | 54.437 | 87.944 | 384 | 35.63 | 11.82 |
| O | 1 | 0.969 | 37.885 | 54.483 | 87.968 | 385 | 35.74 | 11.85 |
| O | 1 | 0.967 | 35.093 | 53.019 | 87.177 | 368 | 32.41 | 10.95 |
| O | 1 | 0.970 | 37.844 | 54.464 | 87.958 | 384 | 35.69 | 11.83 |
| O | 1 | 0.970 | 38.048 | 54.559 | 88.001 | 384 | 35.91 | 11.88 |
| O | 1 | 0.968 | 34.984 | 52.937 | 87.128 | 366 | 32.22 | 10.89 |
| O | 1 | 0.968 | 35.001 | 52.992 | 87.160 | 367 | 32.35 | 10.93 |
| O | 1 | 0.967 | 35.154 | 53.039 | 87.192 | 369 | 32.45 | 10.96 |
| Ag | 1 | 2.069 | 9.980 | 40.416 | 78.418 | 150 | 0.58 | 0.15 |
| Ag | 1 | 2.069 | 9.989 | 40.418 | 78.419 | 150 | 0.58 | 0.15 |
| Ag | 1 | 2.069 | 9.985 | 40.417 | 78.418 | 150 | 0.58 | 0.15 |
| Ag | 1 | 2.068 | 10.002 | 40.422 | 78.421 | 151 | 0.58 | 0.15 |
| Ag | 1 | 2.070 | 9.960 | 40.410 | 78.414 | 150 | 0.58 | 0.15 |
| Ag | 1 | 2.068 | 9.984 | 40.417 | 78.418 | 150 | 0.58 | 0.15 |
| Ag | 1 | 2.068 | 9.984 | 40.419 | 78.419 | 150 | 0.58 | 0.15 |
| Ag | 1 | 2.069 | 9.998 | 40.418 | 78.418 | 150 | 0.58 | 0.15 |

### Limits

As a test, six supercells were drawn from the harmonic phonons' own distribution of displacements, with zero-point motion. This is the rms force that the harmonic constants miss in them, as a share of the whole, at the first of 100, 300 and 600 K where it passes 40%. A large share need not shift an element's mean frequency much.

| T (K) | All atoms of ordering F2-1 | H | Li | O | Ag |
| --- | --- | --- | --- | --- | --- |
| 100 | 48% | 48% | 27% | 48% | 20% |

| T (K) | All atoms of ordering F2-2 | H | Li | O | Ag |
| --- | --- | --- | --- | --- | --- |
| 100 | 49% | 49% | 28% | 49% | 20% |

The motion is harmonic, so the peaks are symmetric. These values have no error bar of their own. With the force constants interpolated between the supercell's own wave vectors, ordering F2-2 has imaginary modes down to 0.07i THz, which are left out of any sum that meets them. They may be artefacts of that interpolation. In ordering F2-1 48% of the rms force at 100 K isn't harmonic, so its values at that temperature and above are rough. In ordering F2-2 49% of the rms force at 100 K isn't harmonic, so its values at that temperature and above are rough. No separate long-range electric term is added to the phonons, so the splitting of longitudinal from transverse optical modes is missing at Γ and rough near it. The Li–H shell has no clear end, as the next distance after 2.487 Å is 2.610 Å. A shell ends at the widest gap in its distances that begins within 1.35 times the shortest. For loose contacts a small change of structure can move that end far, so their counts and means can't be compared between polymorphs. The Li–H contacts stop at 2.487 Å, and the next is at 2.610 Å. The Ag–H contacts stop at 3.080 Å, and the next is at 3.658 Å. Hydrogen's ln β is rough, since it is first order in a mass that doubles.
